# Simulated properties of Ga2Ir3Pb3O12, polymorph S10

The nominal charges in Ga2Ir3Pb3O12 are Ga +3, Ir +4, Pb +2 and O -2. A structure search gave the polymorphs and their orderings their names. “The learned potential” is the interatomic potential of that search. Our DFT code, like VASP, is a plane-wave DFT code. r²SCAN+EpsX is a hybrid whose share of exact exchange is set by the crystal's calculated ε∞. These logs supplement a report on the compound, whose other calculations supply the inputs that aren't derived here.

S10, an ordered state, as relaxed in r²SCAN+rVV10 with no U, in fractional coordinates:
P1; a 3.175, b 6.440, c 13.089, α 100.4, β 94.2, γ 103.1
Ga 0.351 0.018 0.870
Ga 0.821 0.854 0.078
Ir 0.446 0.966 0.318
Ir 0.600 0.626 0.689
Ir 0.106 0.508 0.910
Pb 0.583 0.365 0.162
Pb 0.971 0.508 0.444
Pb 0.090 0.077 0.587
O 0.876 0.792 0.344
O 0.959 0.152 0.077
O 0.647 0.530 0.010
O 0.919 0.169 0.861
O 0.209 0.821 0.740
O 0.568 0.128 0.464
O 0.020 0.143 0.293
O 0.332 0.821 0.164
O 0.281 0.831 0.964
O 0.583 0.517 0.818
O 0.000 0.445 0.632
O 0.603 0.723 0.553
Ga has 4 or 6 O at 1.86–2.18 Å; Ir has 6 O at 1.95–2.09 Å; Pb has 3 to 6 O at 2.22–2.83 Å (uncounted ones from 2.87).
By those neighbours, the Ga polyhedra share corners and edges with one another and form chains; the Ir polyhedra share corners and edges with one another and form chains; the Pb polyhedra share corners and edges with one another and form chains and sheets. All the bonds between cations and anions together form a three-dimensional network.

A calculation below may use another cell or other axes, or relax the structure again.

## Magnetism of Ga2Ir3Pb3O12, polymorph S10

These runs look for the magnetic ground state. They fix a Hubbard U, try several fillings of the open shells, and go on to compare spin orders where there are any to compare.

Starting structure, polymorph S10, as r²SCAN+rVV10 relaxed it
atoms  volume (Å³ an atom)
20     12.724

Our DFT code, linear response in r²SCAN+U, polymorph S10, in a first state, with U in = Ir 4.0 eV, cell repeated 3×1×1
Crystal: 60 atoms, lattice volume = 763.427 Å³
Ir (atom 14 and its equivalents): n₀ = 6.8933, χ₀ = -0.4775 eV⁻¹, χ = -0.1664 eV⁻¹, U = 3.900 eV
Ir (atom 15 and its equivalents): n₀ = 7.0671, χ₀ = -0.5097 eV⁻¹, χ = -0.1645 eV⁻¹, U = 4.090 eV
Ir (atom 16 and its equivalents): n₀ = 7.2185, χ₀ = -0.3104 eV⁻¹, χ = -0.1349 eV⁻¹, U = 4.139 eV

Our DFT code, linear response in r²SCAN+U, polymorph S10, in the lowest state of the search below, with U in = Ir 4.04 eV, cell repeated 3×1×1
Crystal: 60 atoms, lattice volume = 763.427 Å³
Ir (atom 14 and its equivalents): n₀ = 6.8931, χ₀ = -0.4756 eV⁻¹, χ = -0.1662 eV⁻¹, U = 3.899 eV
Ir (atom 15 and its equivalents): n₀ = 7.0668, χ₀ = -0.5070 eV⁻¹, χ = -0.1643 eV⁻¹, U = 4.088 eV
Ir (atom 16 and its equivalents): n₀ = 7.2187, χ₀ = -0.3087 eV⁻¹, χ = -0.1346 eV⁻¹, U = 4.138 eV

U by element, polymorph S10. The U used comes from the state before the last search, as the mean over that element's sites, and the last column is how far it moves when recalculated in that search's lowest state
element  U used (eV)  from             change (eV)
Ir       4.04         linear response  0.0

Occupation-matrix control in r²SCAN+U, polymorph S10, Ir with 4 electrons on one of the cell's three Ir ions, over which the whole cell's energy is shared, while the others start as they last ended: 9 of 9 starts converged (the shell has 5 high-spin fillings), and the lowest 9 are listed
start                     above lowest (eV an ion)  gap (eV)  moments (μB)
↑ z2 yz x2-y2 xy, ↓ none  0.0000                    0.26      O |m| 0.00 to 0.28 Ir |m| 0.12 to 0.68
↑ z2 xz yz xy, ↓ none     0.0284                    0.00      O |m| 0.00 to 0.28 Ir |m| 0.13 to 0.56
↑ xz yz x2-y2 xy, ↓ none  0.0284                    0.00      O |m| 0.00 to 0.28 Ir |m| 0.13 to 0.56
↑ xz yz xy, ↓ xy          0.0284                    0.00      O |m| 0.00 to 0.28 Ir |m| 0.13 to 0.56
↑ xz yz xy, ↓ xz          0.0289                    0.00      O |m| 0.00 to 0.28 Ir |m| 0.13 to 0.58
↑ z2 xz x2-y2 xy, ↓ none  0.0496                    0.00      O |m| 0.00 to 0.25 Ir |m| 0.11 to 0.32
↑ z2 xz yz x2-y2, ↓ none  0.0496                    0.00      O |m| 0.00 to 0.25 Ir |m| 0.11 to 0.32
↑ yz xy, ↓ yz xy          0.0496                    0.00      O |m| 0.00 to 0.25 Ir |m| 0.11 to 0.32
↑ xz xy, ↓ xz xy          0.0837                    0.00      O |m| 0.00 to 0.26 Ir |m| 0.12 to 0.40

Occupation-matrix control in r²SCAN+U, polymorph S10, Ir with 5 electrons on one of the cell's three Ir ions, over which the whole cell's energy is shared, while the others start as they last ended: 5 of 5 starts converged, and the lowest 5 end within 1 meV an ion of each other
above lowest (eV an ion)  gap (eV)  moments (μB)
0.0000                    0.27      O |m| 0.00 to 0.28 Ir |m| 0.12 to 0.68

Occupation-matrix control in r²SCAN+U, polymorph S10, Ir with 6 electrons on one of the cell's three Ir ions, over which the whole cell's energy is shared, while the others start as they last ended: 9 of 9 starts converged, and the lowest 9 end within 1 meV an ion of each other
above lowest (eV an ion)  gap (eV)  moments (μB)
0.0000                    0.26      O |m| 0.00 to 0.28 Ir |m| 0.12 to 0.68

Our DFT code, U-ramping in r²SCAN+U, polymorph S10 (some columns)
ramp step   1: up U = 0.0000 eV  F+E_penalty+E_count = -86005.32601329 eV  (n_scf = 24, accepted)
ramp step   2: up U = 0.2500 eV  F+E_penalty+E_count = -86004.77586531 eV  (n_scf = 17, accepted)
ramp step   3: up U = 0.5000 eV  F+E_penalty+E_count = -86004.22870194 eV  (n_scf = 16, accepted)
ramp step   4: up U = 1.0000 eV  F+E_penalty+E_count = -86003.14310322 eV  (n_scf = 17, accepted)
ramp step   5: up U = 1.5000 eV  F+E_penalty+E_count = -86002.06891357 eV  (n_scf = 15, accepted)
ramp step   6: up U = 2.2500 eV  F+E_penalty+E_count = -86000.47862117 eV  (n_scf = 15, accepted)
ramp step   7: up U = 3.0000 eV  F+E_penalty+E_count = -85998.91323988 eV  (n_scf = 16, accepted)
ramp step   8: up U = 3.7500 eV  F+E_penalty+E_count = -85997.37338688 eV  (n_scf = 21, accepted)
ramp step   9: up U = 4.0400 eV  F+E_penalty+E_count = -85996.78567254 eV  (n_scf = 28, accepted)

The routes to the ground state at that U, polymorph S10. Each is named for its start, which the run is free to leave. The fillings tried have the nominal charge's count of electrons, or one within an electron of it. Where none of them beat the state that the search began with, an element's lowest filling is that state's
route                          E (eV)        gap (eV)  moments (μB)
lowest of all                  -85996.81301  0.264     O |m| 0.00 to 0.28 Ir +0.68,+0.37,+0.12
each element's lowest filling  -85996.813    0.264     O |m| 0.00 to 0.28 Ir +0.68,+0.37,+0.12
Our code's search              -85996.81301  0.264     O |m| 0.00 to 0.28 Ir +0.68,+0.37,+0.12
U-ramping                      -85996.78425  0.0       O |m| 0.00 to 0.27 Ir +0.58,+0.28,+0.13

Unlike fillings after relaxation of the cell and atoms in r²SCAN+U+D4, polymorph S10. The spin orders are calculated on filling 1
state      atoms  volume (Å³ an atom)  space group  E (eV)        gap (eV)  moments (μB)
filling 1  20     12.804               P1           -85999.3045   0.469     O |m| 0.00 to 0.23 Ir +0.80,+0.37,+0.06
filling 2  20     12.726               P1           -85999.23946  0.0       O |m| 0.00 to 0.24 Ir +0.33,+0.36,+0.07

The same in HSE06+D4, polymorph S10
state      E (eV)        gap (eV)  moments (μB)
filling 1  -85910.7527   0.251     O |m| 0.00 to 0.24 Ir +0.80,+0.37,+0.14
filling 2  -85910.60143  0.0       O |m| 0.00 to 0.24 Ir +0.22,+0.26,+0.15

The primitive cell to which the supercells and wavevectors below refer, and its spins, polymorph S10
a =   3.1651  -0.0021  -0.0130  (Å; length 3.165)
b =  -1.4931   6.3185  -0.0079  (Å; length 6.493)
c =  -1.0105  -2.7105  12.8164  (Å; length 13.139)
element  fractional position   moment (μB)
Ir       0.4605 0.9649 0.3160  +0.80
Ir       0.5871 0.6243 0.6887  +0.37

Collinear spin orders in r²SCAN+U, polymorph S10: the lowest 14 of 32, each against parallel spins in its own supercell (rows of the matrix on the primitive cell)
supercell    spins     above parallel (meV a primitive cell)  gap (eV)
101/010/002  uddu      -51.105                                0.54
101/011/002  uudd      -50.766                                0.56
101/010/002  uudd      -46.809                                0.54
101/011/002  uddu      -46.173                                0.54
102/011/003  uududd    -35.319                                0.50
101/011/003  uuuddd    -34.265                                0.47
101/011/003  uuuudd    -33.772                                0.45
102/011/003  uuuudd    -33.544                                0.48
101/011/003  uududd    -32.593                                0.47
101/011/003  ududdu    -31.429                                0.46
102/011/003  uuuddu    -30.579                                0.47
101/011/003  uuduud    -30.419                                0.44
103/011/004  uududdud  -29.751                                0.49
101/010/004  ududdudu  -28.202                                0.48

The order that is called the lowest from here on, polymorph S10
uddu in 101/010/002

Heisenberg fit, E = −Σ J s·s′ over pairs of unit spins within 8.75 Å, polymorph S10: 32 orders, rms energy 29.338 meV, rms miss of an order that is left out 0.914 meV
pair   distance (Å)  pairs a cell  J (meV)         error (meV)
Ir–Ir  3.17–3.17     2             -11.693         0.102
Ir–Ir  5.75–5.75     1             0.313           0.154
Ir–Ir  5.80–5.80     1             -2.053          0.152
Ir–Ir  6.12–6.12     1             -0.321          0.153
Ir–Ir  6.31–6.33     3             -0.277          0.063
Ir–Ir  6.49–6.49     2             0.204           0.086
Ir–Ir  6.53–6.53     2             0.114           0.074
Ir–Ir  6.81–6.81     1             0.288           0.139
Ir–Ir  7.06–7.06     1             0.178           0.132
Ir–Ir  7.83–7.83     1             not determined
Ir–Ir  7.85–7.85     2             -0.155          0.061
Ir–Ir  7.95–7.95     2             -0.068          0.064
Ir–Ir  8.16–8.16     1             not determined
Ir–Ir  8.20–8.20     2             not determined

Our DFT code, HSE06, polymorph S10, the lowest order, run in supercell 101/010/002
Crystal: 40 atoms, lattice volume = 512.144 Å³
Magnetization: 0.0000 μB (191.0000 up, 191.0000 down)
Absolute magnetization: 5.3241 μB (∫|ρ↑−ρ↓|, with the PAW one-centre terms)
E sigma→0 (E₀):  -171810.089547 eV

Our DFT code, HSE06, polymorph S10, a rival (uudd in 101/010/002), run in supercell 101/010/002
Crystal: 40 atoms, lattice volume = 512.144 Å³
Magnetization: 0.0000 μB (191.0000 up, 191.0000 down)
Absolute magnetization: 5.3146 μB (∫|ρ↑−ρ↓|, with the PAW one-centre terms)
E sigma→0 (E₀):  -171810.080346 eV

That rival above the lowest order, polymorph S10. It is the closest among the orders that fit one supercell with the lowest, kept their moments before the hybrid and differ from it in the fitted pairs' alignments. The hybrid's difference is rounded to a hundredth of a meV
functional  meV a primitive cell
r²SCAN+U    4.296
HSE06       4.600
other orders that lie below that rival in r²SCAN+U and weren't run in HSE06: 1, the nearest within 0.339 meV of the lowest

Classical Monte Carlo on the fitted couplings, without anisotropy, polymorph S10. Those that aren't determined keep the damped fit's own values. The order parameter m is the root of the spins' share in their strongest wavevector, and the other columns are the largest cell's. χ is from the net moment's mean square with nothing subtracted, so in a cell with a net moment it grows with the cell
T (K)  m, 288 spins  m, 1152 spins  m, 3744 spins  C (k_B a spin)  χ (μB/T a spin)  net moment / saturation  wavevector
2.21   0.573         0.399          0.327          0.92            0.000306         0.001                    0.5 0.083 0.333
2.93   0.661         0.491          0.340          0.96            0.000309         0.002                    0.5 0.083 0.667
3.88   0.611         0.405          0.322          1.08            0.000283         0.002                    0.5 0.083 0.5
5      0.560         0.413          0.380          0.85            0.0003           0.002                    0.5 0.083 0.5
6.37   0.516         0.394          0.279          0.98            0.000322         0.002                    0.5 0.083 0.333
8.46   0.532         0.377          0.263          0.98            0.000344         0.003                    0.5 0.083 0.167
10.5   0.499         0.354          0.257          0.99            0.000305         0.003                    0.5 0.167 0.667
13.9   0.499         0.329          0.237          1.11            0.000333         0.004                    0.5 0 0.333

Peaks in that Monte Carlo, polymorph S10
spins  peak of m's variance (K)  maximum of smoothed C (K)  its height (k_B a spin)
288    3.07                      40.1                       1.20
1152   2.4                       26.2                       1.19
3744   6.89                      32.4                       1.24
peak of m's variance for 8 sets of couplings drawn from the fit's errors, each cooled through half as many temperatures, 288 spins (K): 3.36, 6.08, 3.43, 4.77, 3.33, 3.42, 10.53, 4.52
their standard deviation (K): 2.46
m at the lowest temperature (2 K), from the smallest cell to the largest: 0.532, 0.435, 0.448
the largest cell's strongest wavevector at the 19 temperatures below the peak: 0.5 0.083 0.5 at 5; 0.5 0.083 0 at 4; 0.5 0.083 0.333 at 3; 0.5 0.083 0.167 at 3; others at 4
its highest m there: 0.448, too low to establish an order with one wavevector

The lowest order after its own relaxation in r²SCAN+U+D4, polymorph S10. A supercell has its own k-mesh, so this energy doesn't compare with the primitive cell's
state         atoms  volume (Å³ an atom)  space group  E (eV)         gap (eV)  moments (μB)
lowest order  40     12.8                 P1           -171998.71118  0.59      O |m| 0.00 to 0.21 Ir +0.78,-0.37,-0.00,-0.78,+0.37,+0.00



Our DFT code, the lowest of the runs with spin–orbit coupling, polymorph S10. Fully relativistic potentials give this energy a zero of its own.
r²SCAN+U gives a shell that isn't half full too little orbital moment, in an f shell by several times, so its orbital and total moments here are unreliable
Magnetization: |M| = 0.0000 μB,  M = (+0.0000, -0.0000, -0.0000) μB
E sigma→0 (E₀):  -171633.564692 eV
--- Hubbard shell moments (per corrected site; Tr N in electrons; μ in μ_B) ---
  shell 0 (Ir): Tr N=6.7606  μ_S=(+0.9715, -0.0001, +0.0023)  μ_L=(+0.2418, -0.0020, +0.0022)  μ=(+1.2133, -0.0021, +0.0045)
  shell 1 (Ir): Tr N=7.0053  μ_S=(-0.4857, +0.0038, -0.0006)  μ_L=(-0.2530, +0.0150, -0.0012)  μ=(-0.7387, +0.0187, -0.0019)
  shell 2 (Ir): Tr N=7.2329  μ_S=(-0.0038, -0.0108, +0.0010)  μ_L=(-0.0010, -0.0025, +0.0107)  μ=(-0.0049, -0.0133, +0.0117)
  shell 3 (Ir): Tr N=6.7606  μ_S=(-0.9715, +0.0001, -0.0023)  μ_L=(-0.2418, +0.0020, -0.0022)  μ=(-1.2133, +0.0021, -0.0045)
  shell 4 (Ir): Tr N=7.0053  μ_S=(+0.4857, -0.0038, +0.0006)  μ_L=(+0.2530, -0.0150, +0.0012)  μ=(+0.7387, -0.0187, +0.0019)
  (the other shells' lines are left out)

### Limits

An order is the lowest only among the collinear ones that were tried, and on the one state of the open shells that they started from. Any temperature is for classical spins with fitted couplings. For an open f shell that isn't half filled, those leave out the shell's large anisotropy, and the temperature is no prediction.

## Thermal expansion and heat capacity of polymorph S10

The phonons here are calculated in the learned interatomic potential that was used for the structure search.

A harmonic crystal doesn't expand. A real one does because its frequencies change with strain, so that straining it can lower the phonons' free energy at the cost of some elastic energy. Two routes are taken. The first expands to first order about the static structure, which gives every direction. The second finds the least of the free energy over several volumes, which also gives the bulk modulus against temperature, but it keeps the static shape of the cell at each volume. Neither includes the change of frequency that the phonons' own amplitudes bring.

### Polymorph S10

The structure (P1, 20 atoms) was taken from DFT and relaxed again in the learned potential, since phonons need a structure at rest in the forces that are used. Its volume went from 12.724 to 12.614 Å³ per atom, a change of −0.9%, and the furthest that an atom moved within the cell was 0.030 Å. The conventional cell is then a = 3.150, b = 6.444 and c = 13.079 Å, with α = 100.5°, β = 94.2° and γ = 103.3°.

The force constants come from moving each of the 20 atoms of the primitive cell by ±0.02 Å along three axes, in a supercell of 3260 atoms whose shortest repeat is 36.2 Å. On a mesh of 20×10×4 wave vectors, which avoids Γ, the frequencies reach 22.04 THz and average 10.27 THz. The lowest is 0.28 THz, so none is imaginary.

The mesh's modes are spread as follows, per atom of the crystal. Each mode is divided among the elements by their shares of its kinetic energy.

| Frequency (THz) | All | O | Ga | Ir | Pb |
| --- | --- | --- | --- | --- | --- |
| 0.00 to 0.73 | 0.0061 | 0.0007 | 0.0005 | 0.0021 | 0.0028 |
| 0.73 to 1.47 | 0.0779 | 0.0049 | 0.0024 | 0.0123 | 0.0582 |
| 1.47 to 2.20 | 0.1624 | 0.0074 | 0.0051 | 0.0170 | 0.1328 |
| 2.20 to 2.94 | 0.1812 | 0.0135 | 0.0073 | 0.0400 | 0.1205 |
| 2.94 to 3.67 | 0.1559 | 0.0186 | 0.0176 | 0.0546 | 0.0651 |
| 3.67 to 4.41 | 0.1550 | 0.0189 | 0.0315 | 0.0633 | 0.0413 |
| 4.41 to 5.14 | 0.1148 | 0.0165 | 0.0326 | 0.0538 | 0.0118 |
| 5.14 to 5.88 | 0.1181 | 0.0220 | 0.0379 | 0.0540 | 0.0042 |
| 5.88 to 6.61 | 0.0944 | 0.0268 | 0.0410 | 0.0249 | 0.0017 |
| 6.61 to 7.35 | 0.1049 | 0.0448 | 0.0335 | 0.0246 | 0.0019 |
| 7.35 to 8.08 | 0.0664 | 0.0300 | 0.0170 | 0.0182 | 0.0012 |
| 8.08 to 8.82 | 0.1227 | 0.0832 | 0.0173 | 0.0206 | 0.0016 |
| 8.82 to 9.55 | 0.0631 | 0.0480 | 0.0094 | 0.0050 | 0.0007 |
| 9.55 to 10.29 | 0.1290 | 0.1080 | 0.0130 | 0.0070 | 0.0010 |
| 10.29 to 11.02 | 0.1059 | 0.0933 | 0.0065 | 0.0051 | 0.0010 |
| 11.02 to 11.76 | 0.0951 | 0.0852 | 0.0037 | 0.0048 | 0.0014 |
| 11.76 to 12.49 | 0.0854 | 0.0794 | 0.0019 | 0.0031 | 0.0010 |
| 12.49 to 13.23 | 0.0617 | 0.0587 | 0.0004 | 0.0019 | 0.0007 |
| 13.23 to 13.96 | 0.0771 | 0.0738 | 0.0007 | 0.0024 | 0.0002 |
| 13.96 to 14.70 | 0.0594 | 0.0556 | 0.0007 | 0.0030 | 0.0000 |
| 14.70 to 15.43 | 0.1391 | 0.1274 | 0.0037 | 0.0079 | 0.0001 |
| 15.43 to 16.16 | 0.1700 | 0.1594 | 0.0019 | 0.0085 | 0.0001 |
| 16.16 to 16.90 | 0.1819 | 0.1740 | 0.0022 | 0.0055 | 0.0002 |
| 16.90 to 17.63 | 0.0585 | 0.0550 | 0.0009 | 0.0025 | 0.0001 |
| 17.63 to 18.37 | 0.1101 | 0.1045 | 0.0027 | 0.0028 | 0.0002 |
| 18.37 to 19.10 | 0.0689 | 0.0661 | 0.0007 | 0.0020 | 0.0001 |
| 19.10 to 19.84 | 0.0607 | 0.0570 | 0.0033 | 0.0004 | 0.0001 |
| 19.84 to 20.57 | 0.0582 | 0.0551 | 0.0026 | 0.0006 | 0.0001 |
| 20.57 to 21.31 | 0.0360 | 0.0345 | 0.0010 | 0.0005 | 0.0000 |
| 21.31 to 22.04 | 0.0800 | 0.0777 | 0.0009 | 0.0014 | 0.0000 |

#### Heat capacity and entropy

With x = hν/kT, a mode adds k·x²eˣ/(eˣ − 1)² to the heat capacity, k[x/(eˣ − 1) − ln(1 − e⁻ˣ)] to the entropy, and hν/2 + kT ln(1 − e⁻ˣ) to the free energy. These are averaged over the mesh, and given per atom. The mean square frequency is 142.30 THz², which corresponds to a Debye temperature of (h/k)·√(5⟨ν²⟩/3) = 739 K.

| T (K) | Free energy (meV) | Energy (meV) | Entropy (k) | Cv (k) | Cv (J/(g K)) |
| --- | --- | --- | --- | --- | --- |
| 0 | 63.68 | 63.68 | 0.0000 | 0.0000 | 0.0000 |
| 30 | 63.61 | 63.88 | 0.1040 | 0.2359 | 0.0256 |
| 40 | 63.48 | 64.14 | 0.1905 | 0.3712 | 0.0403 |
| 50 | 63.28 | 64.51 | 0.2872 | 0.4992 | 0.0543 |
| 75 | 62.38 | 65.90 | 0.5451 | 0.7849 | 0.0853 |
| 100 | 60.93 | 67.87 | 0.8063 | 1.0396 | 0.1130 |
| 125 | 58.91 | 70.37 | 1.0639 | 1.2752 | 0.1386 |
| 150 | 56.35 | 73.35 | 1.3158 | 1.4916 | 0.1622 |
| 200 | 49.63 | 80.60 | 1.7971 | 1.8559 | 0.2018 |
| 250 | 40.91 | 89.21 | 2.2421 | 2.1278 | 0.2313 |
| 300 | 30.36 | 98.83 | 2.6484 | 2.3246 | 0.2527 |
| 350 | 18.14 | 109.17 | 3.0180 | 2.4670 | 0.2682 |
| 400 | 4.40 | 120.03 | 3.3546 | 2.5714 | 0.2795 |
| 450 | −10.72 | 131.29 | 3.6622 | 2.6493 | 0.2880 |
| 500 | −27.12 | 142.84 | 3.9445 | 2.7085 | 0.2944 |
| 600 | −63.33 | 166.56 | 4.4462 | 2.7905 | 0.3033 |
| 700 | −103.56 | 190.85 | 4.8806 | 2.8427 | 0.3090 |
| 800 | −147.29 | 215.50 | 5.2626 | 2.8779 | 0.3129 |
| 900 | −194.14 | 240.42 | 5.6031 | 2.9026 | 0.3155 |
| 1000 | −243.76 | 265.51 | 5.9099 | 2.9205 | 0.3175 |

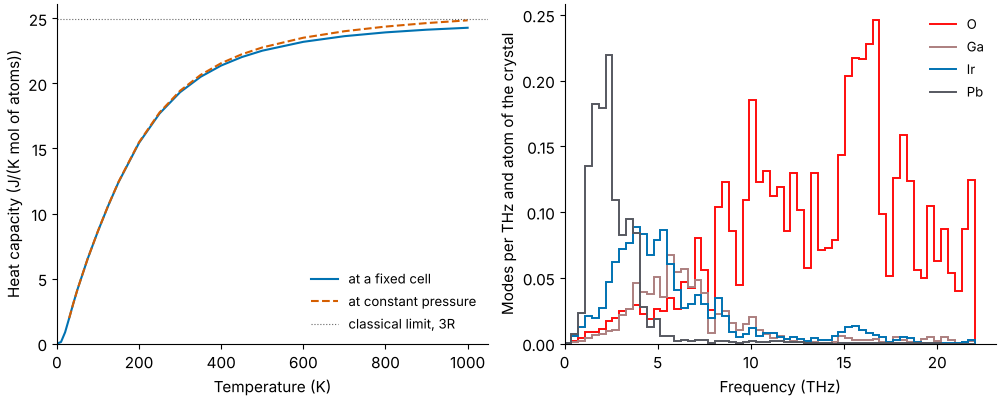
The lattice's heat capacity in S10 (left), and the density of the phonons from which it comes, divided among the elements by their shares of each mode's kinetic energy (right).

#### Stiffness

The cell was strained by ±0.6% in each of the six Voigt directions, with shears as engineering strains, and its atoms were relaxed each time. x, y and z are the Cartesian axes in which the conventional cell's unit vectors are a = (1.000, 0.000, 0.000), b = (−0.230, 0.973, 0.000), c = (−0.073, −0.204, 0.976). Stresses are in GPa, and positive in tension.

| Strain | xx | yy | zz | yz | xz | xy | Energy (meV/atom) | Largest shift (Å) |
| --- | --- | --- | --- | --- | --- | --- | --- | --- |
| +xx | 1.952 | 0.484 | 0.399 | 0.031 | −0.020 | −0.001 | 0.462 | 0.012 |
| −xx | −1.975 | −0.492 | −0.417 | −0.025 | 0.025 | 0.006 | 0.466 | 0.013 |
| +yy | 0.476 | 1.070 | 0.530 | 0.019 | −0.018 | −0.004 | 0.255 | 0.018 |
| −yy | −0.503 | −1.102 | −0.559 | −0.023 | 0.019 | 0.009 | 0.258 | 0.018 |
| +zz | 0.399 | 0.533 | 1.117 | 0.003 | 0.058 | 0.041 | 0.265 | 0.016 |
| −zz | −0.415 | −0.556 | −1.152 | 0.005 | −0.062 | −0.043 | 0.271 | 0.017 |
| +yz | 0.026 | 0.020 | −0.005 | 0.344 | −0.003 | 0.012 | 0.081 | 0.010 |
| −yz | −0.031 | −0.019 | −0.002 | −0.334 | 0.004 | −0.009 | 0.079 | 0.011 |
| +xz | −0.020 | −0.019 | 0.058 | −0.003 | 0.203 | 0.021 | 0.048 | 0.019 |
| −xz | 0.025 | 0.019 | −0.062 | 0.005 | −0.197 | −0.013 | 0.047 | 0.020 |
| +xy | 0.000 | −0.004 | 0.043 | 0.012 | 0.020 | 0.178 | 0.042 | 0.013 |
| −xy | 0.006 | 0.008 | −0.042 | −0.009 | −0.015 | −0.171 | 0.041 | 0.013 |

Each column of the stiffness is the difference between two such stresses over 0.012. So C₁₁ = (1.952 − (−1.975))/0.012 = 327.2 GPa. Making the matrix symmetric and giving it the relaxed structure's symmetry changes no entry by more than 0.2 GPa.

| C (GPa) | xx | yy | zz | yz | xz | xy |
| --- | --- | --- | --- | --- | --- | --- |
| xx | 327.2 | 81.4 | 67.9 | 4.7 | −3.8 | −0.6 |
| yy | 81.4 | 181.0 | 90.8 | 3.4 | −3.1 | −1.0 |
| zz | 67.9 | 90.8 | 189.1 | −0.2 | 10.0 | 7.0 |
| yz | 4.7 | 3.4 | −0.2 | 56.5 | −0.6 | 1.8 |
| xz | −3.8 | −3.1 | 10.0 | −0.6 | 33.3 | 2.9 |
| xy | −0.6 | −1.0 | 7.0 | 1.8 | 2.9 | 29.1 |

Its least eigenvalue is 27.5 GPa, so it resists every strain. Its inverse is the compliance S, and one over the sum of S's upper left nine entries is the static bulk modulus under even pressure, 124.9 GPa.

#### Grüneisen parameters

The force constants were calculated again in each of the twelve strained cells. A mode with eigenvector e and angular frequency ω then has γᵢ = −⟨e|∂D/∂εᵢ|e⟩/(2ω²) = −∂ln ω/∂εᵢ, where D is the dynamical matrix, and its volume parameter is the mean of γ along x, y and z. The optical modes at Γ are these. Modes within 0.005 THz share their mean. No separate long-range electric term is added to the phonons, so the splitting of longitudinal from transverse optical modes is missing at Γ and rough near it.

| Mode | THz | Mostly | γ xx | γ yy | γ zz | γ volume |
| --- | --- | --- | --- | --- | --- | --- |
| 4 | 1.14 | Pb 89% | −0.97 | 0.94 | −0.28 | −0.10 |
| 5 | 1.25 | Pb 54% | −0.08 | 2.69 | 0.73 | 1.12 |
| 6 | 1.47 | Pb 74% | 0.94 | 3.22 | 2.07 | 2.08 |
| 7 | 1.78 | Pb 54% | −0.70 | 0.55 | 0.13 | −0.01 |
| 8 | 2.01 | Ir 46% | 1.01 | −0.13 | 2.19 | 1.02 |
| 9 | 2.13 | Ir 45% | 0.43 | −0.22 | 1.31 | 0.51 |
| 10 | 2.31 | Pb 75% | 1.03 | 1.92 | 1.54 | 1.50 |
| 11 | 2.63 | Pb 73% | 1.71 | 2.32 | 3.53 | 2.52 |
| 12 | 2.78 | Pb 50% | 1.75 | 4.43 | 2.70 | 2.96 |
| 13 | 3.08 | Pb 52% | 1.17 | 0.98 | 2.00 | 1.38 |
| 14 | 3.31 | Pb 45% | 1.11 | 2.33 | 0.80 | 1.41 |
| 15 | 3.39 | Ir 68% | −0.11 | 0.28 | 0.46 | 0.21 |
| 16 | 3.66 | Ir 42% | 0.98 | 0.90 | 1.85 | 1.24 |
| 17 | 3.74 | Ga 70% | 0.79 | 0.06 | 0.81 | 0.55 |
| 18 | 3.92 | Pb 44% | 1.01 | 2.11 | 1.38 | 1.50 |
| 19 | 4.13 | Ga 61% | 1.18 | 0.62 | 1.05 | 0.95 |
| 20 | 4.89 | Ir 40% | 0.77 | 0.34 | 1.04 | 0.72 |
| 21 | 5.26 | Ir 63% | 0.88 | 0.70 | 1.21 | 0.93 |
| 22 | 5.73 | Ga 47% | 0.47 | 0.70 | 1.23 | 0.80 |
| 23 | 6.56 | O 81% | 0.54 | 0.87 | 0.45 | 0.62 |
| 24 | 6.83 | Ga 67% | 1.06 | 0.61 | 0.63 | 0.77 |
| 25 | 7.82 | O 51% | 0.85 | 0.08 | 1.21 | 0.71 |
| 26 | 8.14 | O 79% | −0.37 | −0.07 | 0.10 | −0.11 |
| 27 | 8.47 | O 67% | 1.16 | 0.98 | 0.85 | 1.00 |
| 28 | 8.58 | O 79% | 0.95 | 1.11 | 0.58 | 0.88 |
| 29 | 9.69 | O 93% | 0.31 | −0.27 | 0.42 | 0.15 |
| 30 | 9.97 | O 91% | −0.62 | −0.21 | 0.32 | −0.17 |
| 31 | 10.21 | O 79% | 0.20 | 0.71 | 0.22 | 0.38 |
| 32 | 10.41 | O 93% | 0.11 | −0.07 | 0.99 | 0.34 |
| 33 | 10.77 | O 88% | 0.59 | 0.57 | 0.67 | 0.61 |
| 34 | 11.09 | O 85% | 0.46 | 0.50 | 0.95 | 0.64 |
| 35 | 11.36 | O 95% | −0.08 | 0.72 | −0.25 | 0.13 |
| 36 | 11.51 | O 92% | 0.06 | 0.54 | 1.03 | 0.54 |
| 37 | 12.03 | O 85% | 0.77 | 0.43 | 1.18 | 0.79 |
| 38 | 12.54 | O 92% | 0.80 | 0.65 | 1.28 | 0.91 |
| 39 | 13.36 | O 99% | 2.27 | 0.84 | 1.37 | 1.49 |
| 40 | 13.83 | O 93% | 0.21 | 0.71 | 0.42 | 0.45 |
| 41 | 14.59 | O 91% | 1.98 | −0.16 | 0.98 | 0.93 |
| 42 | 15.06 | O 89% | 0.85 | 1.32 | 0.94 | 1.04 |
| 43 | 15.55 | O 94% | 0.90 | 0.74 | 1.31 | 0.98 |
| 44 | 15.69 | O 91% | 1.96 | 0.46 | 0.72 | 1.05 |
| 45 | 15.83 | O 90% | 1.14 | 0.52 | 0.77 | 0.81 |
| 46 | 16.23 | O 93% | 0.88 | 0.93 | 1.16 | 0.99 |
| 47 | 16.34 | O 94% | 1.11 | 0.42 | 1.14 | 0.89 |
| 48 | 16.37 | O 94% | 0.60 | 0.70 | 1.49 | 0.93 |
| 49 | 16.49 | O 97% | 1.40 | 0.87 | 1.04 | 1.11 |
| 50 | 16.55 | O 96% | 1.42 | 0.80 | 1.05 | 1.09 |
| 51 | 16.88 | O 91% | 1.60 | 0.89 | 1.14 | 1.21 |
| 52 | 17.67 | O 90% | 2.12 | 1.94 | 0.86 | 1.64 |
| 53 | 18.30 | O 92% | 1.73 | 0.70 | 0.99 | 1.14 |
| 54 | 18.34 | O 94% | 0.97 | 0.93 | 0.67 | 0.86 |
| 55 | 18.90 | O 97% | 0.65 | 0.64 | 1.31 | 0.86 |
| 56 | 19.25 | O 86% | 2.08 | 2.24 | 0.44 | 1.58 |
| 57 | 19.98 | O 97% | 0.73 | 0.94 | 0.59 | 0.75 |
| 58 | 20.43 | O 94% | 0.88 | 1.25 | 1.16 | 1.10 |
| 59 | 21.85 | O 98% | 0.91 | 1.14 | 0.90 | 0.98 |
| 60 | 22.00 | O 96% | 0.94 | 0.98 | 1.21 | 1.04 |

Over the whole mesh, with the branches numbered by frequency at each wave vector:

| Branch | Range (THz) | Mean γ | Its standard deviation | Heat capacity at 300 K (k) | Mostly |
| --- | --- | --- | --- | --- | --- |
| 1 | 0.28 to 1.51 | 2.23 | 1.74 | 0.997 | Pb 80% |
| 2 | 0.40 to 1.83 | 1.30 | 0.74 | 0.995 | Pb 80% |
| 3 | 0.57 to 2.11 | 1.63 | 0.63 | 0.994 | Pb 83% |
| 4 | 1.08 to 2.32 | 0.92 | 0.32 | 0.992 | Pb 84% |
| 5 | 1.25 to 2.45 | 1.15 | 0.38 | 0.990 | Pb 83% |
| 6 | 1.38 to 2.68 | 1.10 | 0.32 | 0.988 | Pb 79% |
| 7 | 1.75 to 3.61 | 0.93 | 0.34 | 0.983 | Pb 66% |
| 8 | 1.89 to 3.79 | 1.34 | 0.44 | 0.981 | Pb 50% |
| 9 | 2.15 to 3.95 | 1.07 | 0.31 | 0.980 | Pb 57% |
| 10 | 2.25 to 4.12 | 1.39 | 0.55 | 0.978 | Pb 44% |
| 11 | 2.49 to 4.40 | 1.08 | 0.45 | 0.975 | Ir 45% |
| 12 | 2.74 to 4.53 | 1.16 | 0.57 | 0.973 | Ir 42% |
| 13 | 2.83 to 4.75 | 0.65 | 0.47 | 0.968 | Ir 49% |
| 14 | 2.98 to 5.03 | 0.85 | 0.38 | 0.965 | Ir 42% |
| 15 | 3.24 to 5.14 | 0.71 | 0.26 | 0.959 | Ir 50% |
| 16 | 3.48 to 5.46 | 0.57 | 0.35 | 0.955 | Ir 52% |
| 17 | 3.63 to 5.68 | 0.46 | 0.24 | 0.948 | Ir 49% |
| 18 | 3.85 to 6.00 | 0.62 | 0.36 | 0.943 | Ga 39% |
| 19 | 4.07 to 6.50 | 0.61 | 0.38 | 0.937 | Ga 45% |
| 20 | 4.68 to 7.17 | 0.65 | 0.27 | 0.925 | Ir 37% |
| 21 | 5.25 to 7.29 | 0.69 | 0.26 | 0.920 | Ir 41% |
| 22 | 5.63 to 7.54 | 0.79 | 0.17 | 0.913 | Ga 41% |
| 23 | 6.20 to 7.62 | 0.60 | 0.30 | 0.905 | O 46% |
| 24 | 6.65 to 7.99 | 0.60 | 0.26 | 0.895 | O 43% |
| 25 | 7.03 to 8.25 | 0.56 | 0.15 | 0.883 | O 50% |
| 26 | 8.13 to 8.54 | 0.42 | 0.17 | 0.864 | O 67% |
| 27 | 8.40 to 8.82 | 0.71 | 0.16 | 0.856 | O 70% |
| 28 | 8.59 to 9.14 | 0.74 | 0.16 | 0.846 | O 77% |
| 29 | 9.16 to 9.90 | 0.60 | 0.37 | 0.826 | O 77% |
| 30 | 9.79 to 10.09 | 0.49 | 0.38 | 0.814 | O 84% |
| 31 | 9.98 to 10.35 | 0.64 | 0.25 | 0.806 | O 85% |
| 32 | 10.18 to 10.68 | 0.78 | 0.13 | 0.798 | O 88% |
| 33 | 10.48 to 11.10 | 0.66 | 0.21 | 0.783 | O 89% |
| 34 | 10.89 to 11.39 | 0.52 | 0.18 | 0.774 | O 88% |
| 35 | 11.29 to 11.83 | 0.53 | 0.14 | 0.757 | O 90% |
| 36 | 11.47 to 12.37 | 0.51 | 0.18 | 0.740 | O 94% |
| 37 | 11.93 to 12.80 | 0.56 | 0.20 | 0.728 | O 93% |
| 38 | 12.33 to 13.12 | 0.48 | 0.18 | 0.715 | O 94% |
| 39 | 13.26 to 13.60 | 0.79 | 0.35 | 0.691 | O 96% |
| 40 | 13.59 to 14.28 | 0.88 | 0.34 | 0.672 | O 96% |
| 41 | 14.27 to 14.89 | 1.08 | 0.08 | 0.648 | O 91% |
| 42 | 14.76 to 15.12 | 1.13 | 0.14 | 0.635 | O 91% |
| 43 | 15.09 to 15.52 | 1.01 | 0.10 | 0.624 | O 93% |
| 44 | 15.23 to 15.71 | 1.05 | 0.14 | 0.616 | O 92% |
| 45 | 15.42 to 15.94 | 1.07 | 0.06 | 0.607 | O 92% |
| 46 | 15.62 to 16.29 | 1.03 | 0.09 | 0.599 | O 94% |
| 47 | 15.77 to 16.42 | 1.11 | 0.06 | 0.593 | O 95% |
| 48 | 15.96 to 16.60 | 1.07 | 0.06 | 0.587 | O 96% |
| 49 | 16.33 to 16.69 | 0.97 | 0.10 | 0.577 | O 96% |
| 50 | 16.56 to 16.96 | 0.98 | 0.16 | 0.569 | O 96% |
| 51 | 16.77 to 17.12 | 1.12 | 0.23 | 0.562 | O 94% |
| 52 | 17.13 to 17.91 | 1.14 | 0.19 | 0.543 | O 94% |
| 53 | 17.65 to 18.30 | 1.05 | 0.17 | 0.526 | O 95% |
| 54 | 18.06 to 18.44 | 1.25 | 0.12 | 0.515 | O 95% |
| 55 | 18.29 to 18.91 | 1.07 | 0.13 | 0.503 | O 96% |
| 56 | 18.87 to 19.69 | 1.18 | 0.26 | 0.478 | O 94% |
| 57 | 19.61 to 20.18 | 0.98 | 0.17 | 0.459 | O 95% |
| 58 | 20.41 to 20.69 | 1.27 | 0.08 | 0.436 | O 94% |
| 59 | 20.90 to 21.93 | 1.02 | 0.03 | 0.406 | O 97% |
| 60 | 21.59 to 22.04 | 1.04 | 0.04 | 0.397 | O 97% |

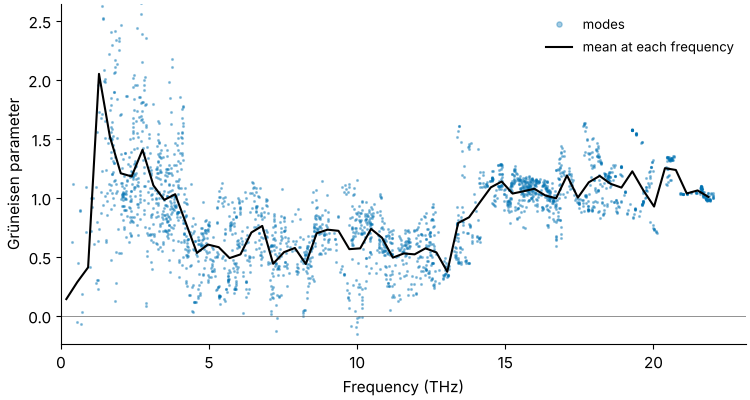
The volume Grüneisen parameters of 2,500 modes of S10 picked at random from the mesh, of which 21 lie outside the plot. A positive one softens as the crystal swells. Modes with a negative one hold 0.9% of the heat capacity at 300 K.

#### Expansion to first order

Warming at a fixed cell builds up a thermal pressure, positive in compression, whose slope with temperature is Σ c·γᵢ/V over the modes, where c is a mode's heat capacity. Letting the cell yield turns that into α = S·Σ c·γ/V. At 300 K, Cv = 2.3246 k per atom and V = 12.614 Å³ per atom, so Cv/V = 2.5444 MPa/K.

| Direction | γ, weighted by heat capacity | Thermal pressure's slope (MPa/K) | α (10⁻⁶/K) |
| --- | --- | --- | --- |
| xx | 0.869 | 2.212 | 3.46 |
| yy | 0.820 | 2.087 | 4.75 |
| zz | 1.014 | 2.580 | 10.53 |
| yz | −0.180 | −0.457 | −8.49 |
| xz | −0.026 | −0.066 | −4.01 |
| xy | −0.048 | −0.123 | −5.63 |

The first three add up to a volume coefficient of 18.7×10⁻⁶/K, and the shears are engineering strains. The tensor's principal values are −0.5, 6.4, 12.8×10⁻⁶/K. Zero-point motion alone swells the static cell by 0.58% in volume. The heat capacity at constant pressure adds T·V·α·C·α, which is 0.0136 k per atom at 300 K.

| T (K) | γ = αBV/Cv | α along a (10⁻⁶/K) | along b | along c | α volume | Volume over the static one (%) | Cp (J/(K mol of atoms)) |
| --- | --- | --- | --- | --- | --- | --- | --- |
| 30 | 1.532 | −0.36 | 2.12 | 2.41 | 3.17 | 0.580 | 1.962 |
| 40 | 1.418 | −0.29 | 2.79 | 3.45 | 4.61 | 0.584 | 3.087 |
| 50 | 1.322 | −0.15 | 3.24 | 4.27 | 5.78 | 0.589 | 4.153 |
| 75 | 1.155 | 0.27 | 3.85 | 5.76 | 7.94 | 0.607 | 6.532 |
| 100 | 1.055 | 0.71 | 4.16 | 6.91 | 9.62 | 0.629 | 8.655 |
| 125 | 0.997 | 1.16 | 4.40 | 7.92 | 11.15 | 0.655 | 10.621 |
| 150 | 0.964 | 1.60 | 4.64 | 8.82 | 12.60 | 0.684 | 12.430 |
| 200 | 0.934 | 2.39 | 5.13 | 10.31 | 15.19 | 0.754 | 15.483 |
| 250 | 0.924 | 3.00 | 5.58 | 11.38 | 17.23 | 0.835 | 17.773 |
| 300 | 0.920 | 3.45 | 5.94 | 12.15 | 18.74 | 0.926 | 19.441 |
| 350 | 0.918 | 3.78 | 6.23 | 12.69 | 19.86 | 1.022 | 20.659 |
| 400 | 0.918 | 4.03 | 6.44 | 13.08 | 20.69 | 1.124 | 21.560 |
| 450 | 0.918 | 4.21 | 6.61 | 13.37 | 21.31 | 1.229 | 22.242 |
| 500 | 0.918 | 4.34 | 6.74 | 13.59 | 21.78 | 1.337 | 22.768 |
| 600 | 0.918 | 4.54 | 6.92 | 13.90 | 22.45 | 1.558 | 23.516 |
| 700 | 0.918 | 4.66 | 7.04 | 14.09 | 22.87 | 1.785 | 24.016 |
| 800 | 0.918 | 4.74 | 7.12 | 14.22 | 23.15 | 2.015 | 24.373 |
| 900 | 0.918 | 4.80 | 7.18 | 14.31 | 23.36 | 2.247 | 24.642 |
| 1000 | 0.918 | 4.84 | 7.22 | 14.37 | 23.50 | 2.482 | 24.854 |

Under 30 K the mesh is too coarse for the few modes that count.

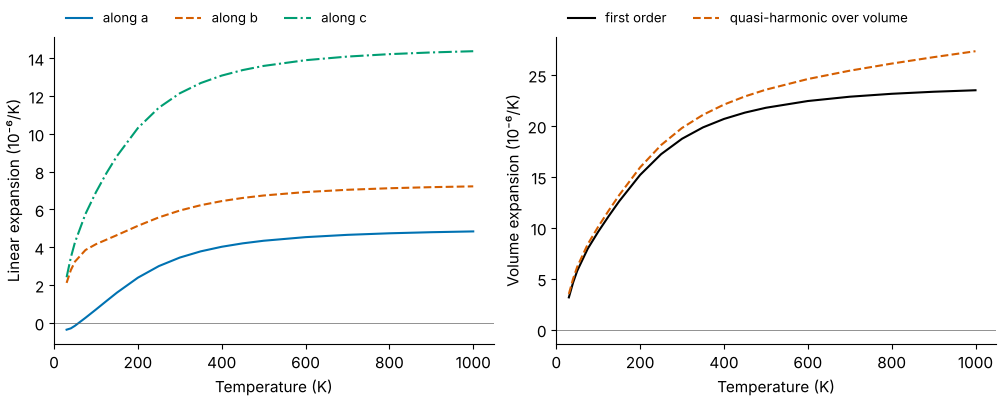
The coefficients of thermal expansion of S10, along the conventional cell's axes to first order (left) and of its volume (right). The quasi-harmonic curve ends where its least free energy leaves the volumes in the fit, or at 1,000 K.

#### The quasi-harmonic approximation over volume

At each of these volumes the cell's shape and the atoms were relaxed in the static potential, and the phonons were calculated again. Energies are in meV per atom, the static one being measured from the static minimum.

| Change (%) | Volume (Å³/atom) | Static energy | Static pressure (GPa) | Lowest mode (THz) | Mean (THz) | Phonons' free energy at 0 K | 300 K | 600 K | 900 K | In the fit |
| --- | --- | --- | --- | --- | --- | --- | --- | --- | --- | --- |
| −3.5 | 12.173 | 6.46 | 4.848 | 0.28 | 10.600 | 65.76 | 33.58 | −57.97 | −186.42 | yes |
| −2.0 | 12.362 | 2.05 | 2.647 | 0.27 | 10.452 | 64.84 | 32.16 | −60.32 | −189.81 | yes |
| −1.0 | 12.488 | 0.50 | 1.286 | 0.28 | 10.358 | 64.26 | 31.27 | −61.80 | −191.93 | yes |
| 0.0 | 12.614 | 0.00 | 0.000 | 0.28 | 10.266 | 63.68 | 30.36 | −63.33 | −194.14 | yes |
| 1.0 | 12.740 | 0.48 | −1.211 | 0.28 | 10.175 | 63.12 | 29.45 | −64.87 | −196.36 | yes |
| 2.0 | 12.866 | 1.89 | −2.342 | 0.28 | 10.088 | 62.58 | 28.56 | −66.37 | −198.54 | yes |
| 3.5 | 13.056 | 5.59 | −3.900 | 0.27 | 9.963 | 61.80 | 27.24 | −68.63 | −201.81 | yes |
| 5.0 | 13.245 | 11.03 | −5.293 | 0.27 | 9.841 | 61.05 | 25.87 | −71.02 | −205.28 | yes |
| 7.0 | 13.497 | 20.67 | −6.907 | 0.26 | 9.697 | 60.15 | 24.24 | −73.85 | −209.39 | yes |
| 9.5 | 13.812 | 35.98 | −8.582 | 0.22i | 9.529 | 59.11 | 22.19 | −77.41 | −214.55 | no |

Modes that are imaginary or under 0.1 THz are left out of the sums, and take their entropy with them. So the fit uses the longest run of volumes round the static one in which a real lowest mode keeps a third of its frequency, the share that is left out changes by under 0.05%, the cell relaxed, and the results lie on smooth curves.

The static energy is fitted by a third-order Birch–Murnaghan curve, which gives the calculated pressures within 0.05 GPa, and the phonons' free energy by a parabola, which misses it at 300 K by at most 0.056 meV per atom. Their sum F is least at the equilibrium volume. There B = V·∂²F/∂V², α = (∂s/∂V)/B with s the entropy, and Cp = Cv + T·V·B·α².

| T (K) | Volume (Å³/atom) | B (GPa) | α volume (10⁻⁶/K) | The same to first order | Cp (J/(K mol of atoms)) |
| --- | --- | --- | --- | --- | --- |
| 0 | 12.6859 | 122.5 | 0.0 | 0.0 | 0.000 |
| 50 | 12.6875 | 122.3 | 6.2 | 5.8 | 4.183 |
| 75 | 12.6898 | 122.0 | 8.4 | 7.9 | 6.563 |
| 100 | 12.6928 | 121.7 | 10.1 | 9.6 | 8.691 |
| 125 | 12.6965 | 121.4 | 11.7 | 11.1 | 10.666 |
| 150 | 12.7001 | 121.1 | 13.2 | 12.6 | 12.482 |
| 200 | 12.7094 | 120.4 | 15.9 | 15.2 | 15.545 |
| 250 | 12.7203 | 119.7 | 18.1 | 17.2 | 17.837 |
| 300 | 12.7325 | 118.9 | 19.8 | 18.7 | 19.504 |
| 350 | 12.7455 | 118.1 | 21.1 | 19.9 | 20.718 |
| 400 | 12.7594 | 117.3 | 22.1 | 20.7 | 21.617 |
| 450 | 12.7736 | 116.5 | 22.9 | 21.3 | 22.296 |
| 500 | 12.7885 | 115.6 | 23.6 | 21.8 | 22.820 |
| 600 | 12.8193 | 114.0 | 24.6 | 22.4 | 23.568 |
| 700 | 12.8514 | 112.3 | 25.4 | 22.9 | 24.070 |
| 800 | 12.8845 | 110.6 | 26.1 | 23.2 | 24.433 |
| 900 | 12.9190 | 108.8 | 26.8 | 23.4 | 24.712 |
| 1000 | 12.9537 | 107.1 | 27.3 | 23.5 | 24.937 |

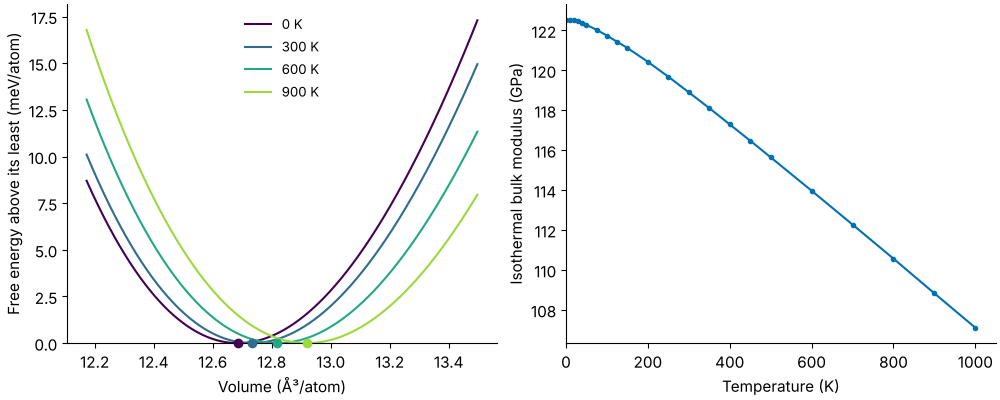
The fitted quasi-harmonic free energy of S10 against volume, each curve measured from its own lowest value, with a dot on each minimum that lies inside the range (left). The bulk modulus is the curvature at the minimum (right).

#### Error bars

The first-order calculation was repeated with a supercell of 1360 atoms, a mesh of 14×8×4 and strains of ±1.0%. Its lowest mode is 0.33 THz. At 300 K the two runs give the following.

| Run | α along a (10⁻⁶/K) | along b | along c | α volume | γ = αBV/Cv | Static B (GPa) | Cp (J/(K mol of atoms)) | Entropy (J/(K mol of atoms)) |
| --- | --- | --- | --- | --- | --- | --- | --- | --- |
| Main | 3.45 | 5.94 | 12.15 | 18.74 | 0.92 | 124.88 | 19.44 | 22.02 |
| Repeated | 3.92 | 5.01 | 12.27 | 18.41 | 0.90 | 124.77 | 19.44 | 22.02 |

The fit over volume was repeated without an outer volume.

| Fit | B (GPa) | α volume (10⁻⁶/K) |
| --- | --- | --- |
| All volumes | 118.90 | 19.80 |
| Without the smallest | 119.47 | 19.70 |
| Without the largest | 118.56 | 19.97 |

| Value | Source | Arithmetic | Change |
| --- | --- | --- | --- |
| Volume expansion, first order (10⁻⁶/K) | supercell, mesh and strain | 18.41 − 18.74 | −0.33 |
| Volume expansion, first order (10⁻⁶/K) | the two theories | 19.80 − 18.74 | 1.06 |
| Volume expansion, quasi-harmonic over volume (10⁻⁶/K) | the two theories | 18.74 − 19.80 | −1.06 |
| Volume expansion, quasi-harmonic over volume (10⁻⁶/K) | the fit's range | 19.97 − 19.80 | 0.17 |
| Grüneisen parameter, αBV/Cv | supercell, mesh and strain | 0.90 − 0.92 | −0.02 |
| Grüneisen parameter, αBV/Cv | the two theories | 1.06 × 0.0491, which is BV/Cv in 10⁶ K | 0.05 |
| Cp (J/(K mol of atoms)) | supercell, mesh and strain | 19.44 − 19.44 | 0.00 |
| Cp (J/(K mol of atoms)) | the expansion's bar | 2 × 1.11/19.71 × 0.11, which is Cp − Cv; 19.71 is the sum of the principal expansions without their signs | 0.01 |
| Vibrational entropy (J/(K mol of atoms)) | supercell, mesh and strain | 22.02 − 22.02 | 0.00 |
| Static bulk modulus (GPa) | supercell, mesh and strain | 124.77 − 124.88 | −0.11 |
| Bulk modulus, quasi-harmonic over volume (GPa) | the fit's range | 119.47 − 118.90 | 0.57 |

A value's bar is the root of the sum of the squares of its changes, and at least one in the last place that is printed.

### The polymorph's values

| At 300 K | Value | Error bar | The bar covers |
| --- | --- | --- | --- |
| Volume expansion, first order (10⁻⁶/K) | 18.7 | ±1.1 | supercell, mesh and strain; the two theories |
| Volume expansion, quasi-harmonic over volume (10⁻⁶/K) | 19.8 | ±1.1 | the two theories; the fit's range |
| Grüneisen parameter, αBV/Cv | 0.92 | ±0.05 | supercell, mesh and strain; the two theories |
| Cp (J/(K mol of atoms)) | 19.44 | ±0.01 | supercell, mesh and strain; the expansion's bar |
| Vibrational entropy (J/(K mol of atoms)) | 22.02 | ±0.01 | supercell, mesh and strain |
| Static bulk modulus (GPa) | 124.9 | ±0.1 | supercell, mesh and strain |
| Bulk modulus, quasi-harmonic over volume (GPa) | 118.9 | ±0.6 | the fit's range |
| Cp (J/(g K)) | 0.254 | ±0.001 | supercell, mesh and strain; the expansion's bar |
| Debye temperature of the hot limit, from the mean square frequency (K) | 739 | not calculated | nothing |

The linear expansion of S10 at 300 K, to first order and in 10⁻⁶/K, is:

| Run | Along a | Along b | Along c | Least principal value | Middle | Greatest |
| --- | --- | --- | --- | --- | --- | --- |
| Main | 3.5 | 5.9 | 12.1 | −0.5 | 6.4 | 12.8 |
| Repeated with other settings | 3.9 | 5.0 | 12.3 | −0.4 | 5.8 | 13.0 |

No bar covers anharmonicity beyond the quasi-harmonic level or the functional's error. The potential has no spins, so magnetic order, its heat capacity and its coupling to the lattice are left out. No separate long-range electric term is added to the phonons, so the splitting of longitudinal from transverse optical modes is missing at Γ and rough near it. Values above room temperature assume that the phase survives. The electrons' heat capacity is left out.

## Inelastic neutron scattering of polymorph S10

The phonons here are calculated in the learned interatomic potential that was used for the structure search.

A neutron that creates a phonon loses that phonon's energy, so the scattering at each momentum transfer Q maps the spectrum. For one mode of angular frequency ω and eigenvector e, the strength is |Σ b·exp(−Q·U·Q/2)·(Q·e)/√m|²·(n + 1)·ħ/(2ω). Σ runs over the primitive cell's N atoms, b is the natural element's coherent scattering length in pymatgen's table, U the atom's mean square displacement, m its mass and n the mode's occupation. The dynamical matrix is taken at Q with the atoms' positions in its phases, so e already holds the phase factor through which the atoms interfere. S(Q, E) is the sum of the strengths in an energy bin, averaged over the directions of Q, and divided by N and by the bin's width. Modes under 0.1 THz are left out.

### Polymorph S10

The phonons are the learned potential's, from a supercell of 3260 atoms. In each of 40 shells of Q, 0.25 1/Å thick, 100 vectors were drawn at random. The table gives S(Q, E) in thousandths of fm² per meV and atom, averaged over ranges of Q in 1/Å. Empty rows are skipped. Below the optical modes the scattering comes from few of the vectors, and is the least sure. Warming fills the low modes, but its thermal factor also weakens every one-phonon line, so the warm spectrum can lie under the cold one at high energies.

| Energy (meV) | 20 K, Q 0 to 2 | 20 K, Q 2 to 4 | 20 K, Q 4 to 6 | 20 K, Q 6 to 8 | 20 K, Q 8 to 10 | 300 K, Q 2 to 10 |
| --- | --- | --- | --- | --- | --- | --- |
| 0.0 to 2.4 | 0.2 | 4.5 | 18.3 | 26.7 | 40.4 | 197.8 |
| 2.4 to 4.7 | 0.6 | 14.7 | 31.0 | 65.9 | 103.8 | 282.0 |
| 4.7 to 7.1 | 2.0 | 28.7 | 64.1 | 123.0 | 191.4 | 347.6 |
| 7.1 to 9.5 | 2.2 | 27.5 | 60.0 | 128.6 | 193.2 | 272.2 |
| 9.5 to 11.8 | 2.5 | 25.0 | 55.1 | 121.8 | 169.3 | 208.1 |
| 11.8 to 14.2 | 1.7 | 17.7 | 38.9 | 84.7 | 125.1 | 131.8 |
| 14.2 to 16.6 | 1.8 | 19.0 | 45.4 | 99.5 | 141.5 | 135.2 |
| 16.6 to 19.0 | 0.9 | 10.5 | 27.8 | 61.8 | 84.3 | 76.3 |
| 19.0 to 21.3 | 1.1 | 11.1 | 25.3 | 57.7 | 80.0 | 65.9 |
| 21.3 to 23.7 | 1.2 | 9.5 | 22.6 | 48.3 | 66.5 | 52.7 |
| 23.7 to 26.1 | 1.0 | 8.6 | 23.0 | 46.3 | 65.7 | 47.7 |
| 26.1 to 28.4 | 0.8 | 8.6 | 23.1 | 40.8 | 57.8 | 40.1 |
| 28.4 to 30.8 | 1.1 | 9.9 | 28.0 | 54.7 | 74.5 | 48.7 |
| 30.8 to 33.2 | 0.7 | 5.8 | 14.3 | 27.0 | 41.9 | 25.3 |
| 33.2 to 35.5 | 1.0 | 11.2 | 28.7 | 54.0 | 77.3 | 46.5 |
| 35.5 to 37.9 | 0.9 | 10.0 | 26.4 | 47.7 | 67.8 | 40.0 |
| 37.9 to 40.3 | 0.5 | 4.9 | 12.8 | 22.0 | 31.8 | 18.0 |
| 40.3 to 42.7 | 1.7 | 14.3 | 36.9 | 66.0 | 93.7 | 51.8 |
| 42.7 to 45.0 | 1.2 | 9.2 | 25.2 | 41.6 | 67.0 | 34.6 |
| 45.0 to 47.4 | 1.1 | 8.5 | 20.9 | 38.7 | 64.2 | 31.4 |
| 47.4 to 49.8 | 1.1 | 7.0 | 17.2 | 32.9 | 46.8 | 24.2 |
| 49.8 to 52.1 | 1.6 | 8.7 | 22.1 | 39.1 | 59.8 | 29.4 |
| 52.1 to 54.5 | 0.7 | 4.2 | 10.5 | 18.1 | 28.5 | 13.8 |
| 54.5 to 56.9 | 0.9 | 6.3 | 15.6 | 28.7 | 42.8 | 21.5 |
| 56.9 to 59.2 | 0.7 | 4.1 | 10.4 | 17.3 | 27.3 | 13.5 |
| 59.2 to 61.6 | 0.9 | 6.3 | 17.4 | 27.8 | 46.8 | 22.4 |
| 61.6 to 64.0 | 1.5 | 8.9 | 24.2 | 44.8 | 65.9 | 32.5 |
| 64.0 to 66.4 | 1.9 | 11.0 | 30.2 | 52.1 | 82.8 | 39.6 |
| 66.4 to 68.7 | 1.5 | 9.8 | 27.7 | 45.3 | 75.1 | 35.7 |
| 68.7 to 71.1 | 1.4 | 8.4 | 23.5 | 40.1 | 59.1 | 29.0 |
| 71.1 to 73.5 | 0.6 | 3.3 | 8.5 | 15.3 | 25.4 | 11.5 |
| 73.5 to 75.8 | 1.3 | 6.2 | 16.1 | 28.6 | 45.2 | 21.4 |
| 75.8 to 78.2 | 0.8 | 4.5 | 12.2 | 21.8 | 33.0 | 16.0 |
| 78.2 to 80.6 | 0.3 | 2.1 | 5.3 | 9.6 | 14.7 | 7.0 |
| 80.6 to 82.9 | 0.9 | 3.9 | 10.8 | 18.9 | 30.0 | 14.0 |
| 82.9 to 85.3 | 0.7 | 2.7 | 8.1 | 14.1 | 23.0 | 10.6 |
| 85.3 to 87.7 | 0.2 | 1.3 | 3.9 | 7.3 | 10.8 | 5.2 |
| 87.7 to 90.1 | 0.7 | 3.3 | 8.8 | 15.9 | 25.7 | 11.9 |
| 90.1 to 92.4 | 0.4 | 1.9 | 4.7 | 8.3 | 15.0 | 6.6 |

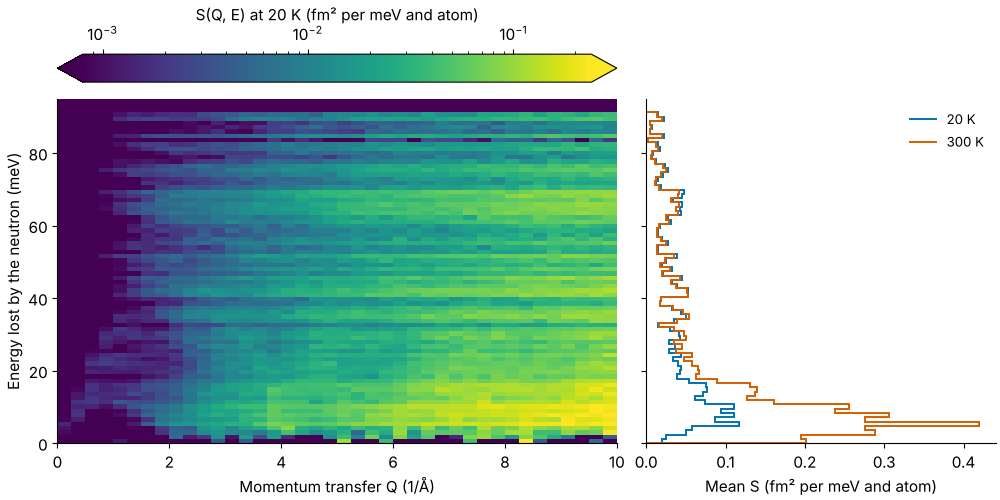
The coherent one-phonon scattering by a powder of S10 at 20 K (left, on a logarithmic scale), and its mean over Q from 2 to 10 1/Å at two temperatures (right). The speckle comes from sampling 100 vectors in each shell of Q.

These are the peaks of the mean spectrum at 20 K. A peak is a bin, 1.18 meV wide, that stands over three combined standard errors above the dip between it and any higher one. The search starts after the first bin that lies wholly above 0.1 THz, and at most the ten highest are listed.

| Energy (meV) | THz | S (fm² per meV and atom) | Standard error of S over ten batches of directions |
| --- | --- | --- | --- |
| 5.3 | 1.29 | 0.1165 | ±0.0046 |
| 7.7 | 1.86 | 0.1101 | ±0.0019 |
| 10.1 | 2.44 | 0.1113 | ±0.0021 |
| 14.8 | 3.58 | 0.0768 | ±0.0027 |
| 20.7 | 5.01 | 0.0441 | ±0.0010 |
| 35.0 | 8.45 | 0.0504 | ±0.0010 |
| 42.1 | 10.17 | 0.0528 | ±0.0014 |
| 45.6 | 11.03 | 0.0453 | ±0.0012 |
| 65.8 | 15.90 | 0.0456 | ±0.0006 |
| 69.3 | 16.76 | 0.0472 | ±0.0009 |

### Limits

The bars cover the sampling alone. Incoherent scattering, absorption, scattering by several phonons and the modes' widths are left out, as is which Q and E an instrument can reach. No separate long-range electric term is added to the phonons, so the splitting of longitudinal from transverse optical modes is missing at Γ and rough near it. Neutrons are strongly absorbed by natural Ir, and that absorption is left out. The potential has no spins, and magnetic scattering is left out.

## Powder patterns and thermal motion of polymorph S10

DFT here is VASP in r²SCAN+rVV10.

The phonons here are calculated in the learned interatomic potential that was used for the structure search.

A powder pattern is how a laboratory would recognise the phase. The lines' places follow from the cell by Bragg's law, λ = 2d sin θ, and their strengths from the structure factor F = Σ f·exp(−2π² g·U·g)·exp(2πi g·r), summed over the atoms. Here g is the reciprocal vector of length 1/d, r an atom's place, U its tensor of mean square displacements, and f its scattering strength. For X-rays f starts at the atomic number and falls with sin θ/λ, and for neutrons it's a fixed length, which doesn't grow with the atomic number. Both come from standard tables for neutral, natural atoms. The wavelength is set to λ = 1.5406 Å (copper Kα₁) throughout.

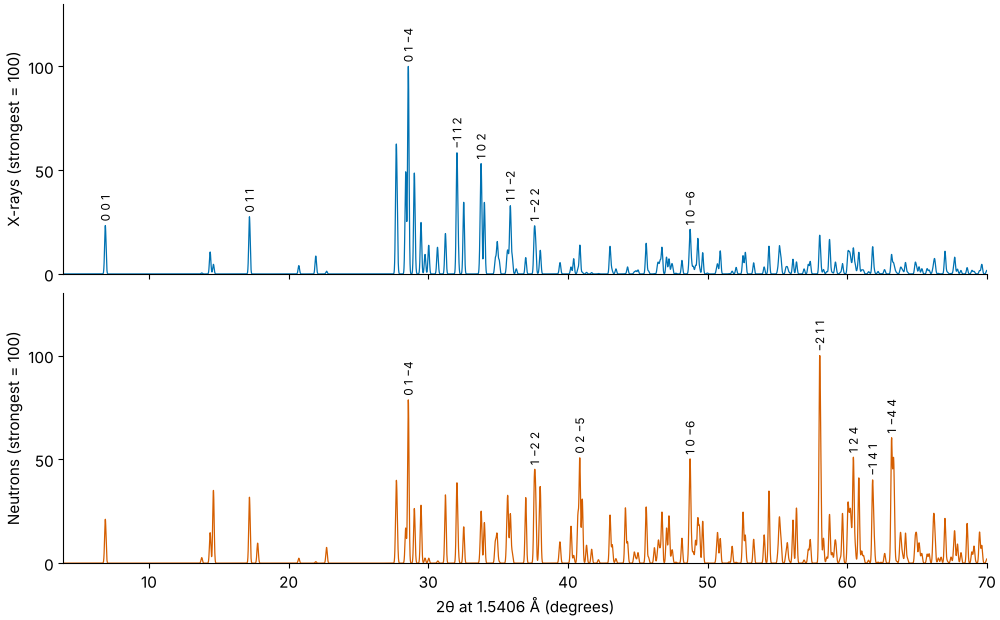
The calculated powder pattern of S10, for X-rays (top) and neutrons (bottom). Lines are given a full width of 0.12°, and some strong peaks are labelled, in the conventional cell of S10, by the reflection that adds the most at their top.

### Polymorph S10

DFT's static cell, in P1, has a = 3.175, b = 6.440 and c = 13.089 Å, with α = 100.4°, β = 94.2° and γ = 103.1°. The thermal strain comes from the learned potential's phonons in twelve strained cells. To first order it is the elastic compliance times Σ E·γ/V, where E is a mode's energy with its zero-point part, γ its Grüneisen tensor and V the volume. At 300 K that gives 0.21%, 0.28% and 0.53% along a, b and c. The cell then has a = 3.181, b = 6.458 and c = 13.159 Å, with α = 100.5°, β = 94.3° and γ = 103.2°, which is 0.9% larger in volume. The fractional coordinates are left as DFT's.

#### Thermal motion

An atom of mass m has U = Σ E·e·e*/(m·ω²), averaged over the mesh's wave vectors and summed over the branches, where E is a mode's energy with its zero-point part and e the atom's part of its eigenvector. These come from the learned potential's harmonic phonons, on a mesh of 20×10×4. A finite mesh misses a little of the longest waves' motion. At 300 K the distinct sites have the following, in Å², with B = 8π²U for the mean.

| Element and Wyckoff letter | x | y | z | Least U | Middle | Greatest | Mean U | B |
| --- | --- | --- | --- | --- | --- | --- | --- | --- |
| O a | 0.8761 | 0.7917 | 0.3438 | 0.0061 | 0.0062 | 0.0112 | 0.0078 | 0.62 |
| O a | 0.9589 | 0.1516 | 0.0772 | 0.0057 | 0.0078 | 0.0092 | 0.0076 | 0.60 |
| O a | 0.6473 | 0.5297 | 0.0105 | 0.0042 | 0.0045 | 0.0060 | 0.0049 | 0.39 |
| O a | 0.9188 | 0.1690 | 0.8612 | 0.0041 | 0.0046 | 0.0093 | 0.0060 | 0.47 |
| O a | 0.2088 | 0.8209 | 0.7398 | 0.0045 | 0.0048 | 0.0080 | 0.0057 | 0.45 |
| O a | 0.5678 | 0.1282 | 0.4640 | 0.0048 | 0.0084 | 0.0114 | 0.0082 | 0.65 |
| O a | 0.0199 | 0.1428 | 0.2931 | 0.0062 | 0.0065 | 0.0085 | 0.0071 | 0.56 |
| O a | 0.3319 | 0.8211 | 0.1639 | 0.0044 | 0.0052 | 0.0098 | 0.0065 | 0.51 |
| O a | 0.2808 | 0.8311 | 0.9637 | 0.0041 | 0.0052 | 0.0081 | 0.0058 | 0.46 |
| O a | 0.5833 | 0.5169 | 0.8182 | 0.0037 | 0.0040 | 0.0077 | 0.0051 | 0.41 |
| O a | 0.0004 | 0.4451 | 0.6319 | 0.0048 | 0.0052 | 0.0082 | 0.0061 | 0.48 |
| O a | 0.6025 | 0.7231 | 0.5529 | 0.0054 | 0.0078 | 0.0093 | 0.0075 | 0.59 |
| Ga a | 0.3513 | 0.0180 | 0.8697 | 0.0037 | 0.0042 | 0.0053 | 0.0044 | 0.35 |
| Ga a | 0.8209 | 0.8537 | 0.0783 | 0.0045 | 0.0048 | 0.0063 | 0.0052 | 0.41 |
| Ir a | 0.4461 | 0.9657 | 0.3178 | 0.0032 | 0.0037 | 0.0049 | 0.0040 | 0.31 |
| Ir a | 0.5999 | 0.6258 | 0.6887 | 0.0028 | 0.0030 | 0.0039 | 0.0032 | 0.26 |
| Ir a | 0.1057 | 0.5075 | 0.9095 | 0.0023 | 0.0029 | 0.0030 | 0.0027 | 0.21 |
| Pb a | 0.5826 | 0.3649 | 0.1623 | 0.0063 | 0.0064 | 0.0089 | 0.0072 | 0.57 |
| Pb a | 0.9709 | 0.5082 | 0.4443 | 0.0070 | 0.0071 | 0.0128 | 0.0090 | 0.71 |
| Pb a | 0.0900 | 0.0774 | 0.5871 | 0.0065 | 0.0073 | 0.0099 | 0.0079 | 0.62 |

| T (K) | Mean U of O | Mean U of Ga | Mean U of Ir | Mean U of Pb |
| --- | --- | --- | --- | --- |
| 0 | 0.0028 | 0.0013 | 0.0006 | 0.0011 |
| 100 | 0.0036 | 0.0020 | 0.0013 | 0.0028 |
| 200 | 0.0049 | 0.0034 | 0.0023 | 0.0054 |
| 300 | 0.0065 | 0.0048 | 0.0033 | 0.0080 |
| 400 | 0.0083 | 0.0063 | 0.0044 | 0.0107 |
| 600 | 0.0119 | 0.0093 | 0.0065 | 0.0160 |
| 900 | 0.0175 | 0.0139 | 0.0097 | 0.0239 |

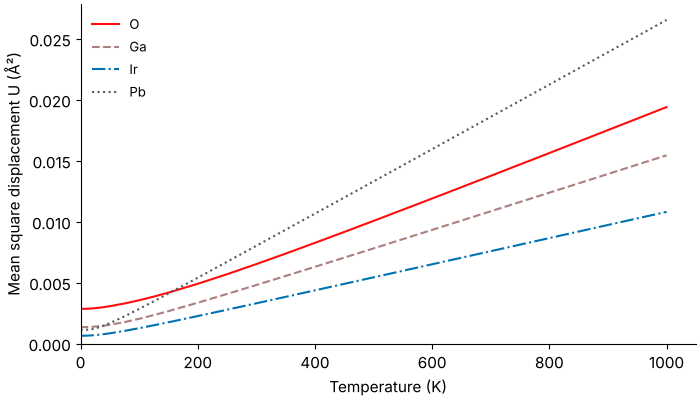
The harmonic mean square displacement along one direction in S10, averaged over directions and over each element's atoms. What remains at 0 K is zero-point motion.

#### The strongest X-ray line, worked through

For 0 1 −4, d = 3.1214 Å, so 2θ = 28.57° and sin θ/λ = 0.1602 per Å. Each element's sum is over its atoms in the calculated cell of 20, and holds their phases and thermal factors.

| Element | f (electrons) | Sum, real part | Imaginary part |
| --- | --- | --- | --- |
| O | 6.30 | 1.395 | −0.043 |
| Ga | 26.38 | −1.916 | −0.490 |
| Ir | 68.29 | 1.024 | −2.380 |
| Pb | 72.78 | −0.456 | −2.908 |

Adding f times each sum gives |F| = 387.4 electrons. The line's strength is |F|² times the number of equivalent reflections, 2, times the Lorentz and polarisation factor (1 + cos²2θ)/(sin²θ·cos θ) = 30.0. Neutrons have the same form without the factor 1 + cos²2θ.

#### Lines

From 2θ = 3.1° to 70°, 205 distinct reflections reach 1% of the strongest for X-rays or for neutrons. These are the 150 strongest. Reflections that overlap are listed apart.

| h k l | d (Å) | 2θ (°) | Equivalents | X-ray F (electrons) | X-ray strength (strongest = 100) | Neutron F (fm) | Neutron strength (strongest = 100) |
| --- | --- | --- | --- | --- | --- | --- | --- |
| 0 0 1 | 12.8419 | 6.88 | 2 | 43.6 | 23.4 | 7.2 | 26.9 |
| 0 1 0 | 6.1528 | 14.38 | 2 | 61.8 | 10.6 | 12.5 | 18.6 |
| 0 1 −1 | 6.0546 | 14.62 | 2 | 41.6 | 4.6 | 19.6 | 44.6 |
| 0 1 1 | 5.1517 | 17.20 | 2 | 119.8 | 27.6 | 21.9 | 40.4 |
| 0 1 −2 | 4.9832 | 17.78 | 2 | 3.2 | 0.0 | 12.5 | 12.2 |
| 0 1 2 | 4.0466 | 21.95 | 2 | 86.3 | 8.6 | 4.2 | 0.9 |
| 0 1 −3 | 3.9106 | 22.72 | 2 | 35.1 | 1.3 | 14.0 | 9.6 |
| 0 1 3 | 3.2177 | 27.70 | 2 | 266.2 | 50.4 | 33.6 | 37.7 |
| 0 0 4 | 3.2105 | 27.77 | 2 | 178.0 | 22.4 | 26.2 | 22.8 |
| 0 2 −1 | 3.1415 | 28.39 | 2 | 269.8 | 49.2 | 25.9 | 21.4 |
| 0 1 −4 | 3.1214 | 28.57 | 2 | 387.4 | 100.0 | 56.4 | 100.0 |
| 0 2 0 | 3.0764 | 29.00 | 2 | 237.4 | 36.4 | 27.7 | 23.5 |
| 1 0 −1 | 3.0753 | 29.01 | 2 | 129.8 | 10.9 | 17.0 | 8.8 |
| 0 2 −2 | 3.0273 | 29.48 | 2 | 199.6 | 24.8 | 34.6 | 35.5 |
| −1 1 1 | 2.9986 | 29.77 | 2 | 124.2 | 9.4 | 10.3 | 3.1 |
| 1 −1 1 | 2.9730 | 30.03 | 2 | 151.8 | 13.8 | 10.3 | 3.0 |
| 1 0 −2 | 2.9141 | 30.66 | 2 | 135.4 | 10.5 | 3.5 | 0.3 |
| 0 2 1 | 2.8616 | 31.23 | 2 | 188.1 | 19.5 | 39.7 | 41.9 |
| −1 1 2 | 2.7903 | 32.05 | 2 | 317.8 | 52.6 | 42.7 | 46.2 |
| 0 2 −3 | 2.7838 | 32.13 | 2 | 175.2 | 15.9 | 18.6 | 8.7 |
| 1 −1 2 | 2.7493 | 32.54 | 2 | 261.8 | 34.5 | 30.1 | 22.3 |
| 1 0 −3 | 2.6545 | 33.74 | 2 | 205.6 | 19.7 | 18.8 | 8.1 |
| 1 0 2 | 2.6498 | 33.80 | 2 | 300.7 | 42.0 | 34.6 | 27.5 |
| 0 1 4 | 2.6331 | 34.02 | 2 | 274.5 | 34.5 | 33.1 | 24.9 |
| 0 2 2 | 2.5759 | 34.80 | 2 | 126.9 | 7.0 | 23.5 | 12.0 |
| 0 0 5 | 2.5684 | 34.91 | 2 | 111.5 | 5.4 | 23.5 | 11.9 |
| 0 1 −5 | 2.5648 | 34.95 | 2 | 163.7 | 11.6 | 19.2 | 8.0 |
| 1 1 −1 | 2.5558 | 35.08 | 2 | 121.9 | 6.4 | 6.0 | 0.8 |
| −1 1 3 | 2.5174 | 35.64 | 2 | 116.5 | 5.6 | 28.1 | 16.4 |
| 1 1 0 | 2.5127 | 35.70 | 2 | 142.1 | 8.3 | 40.1 | 33.4 |
| 1 −2 0 | 2.5061 | 35.80 | 2 | 104.7 | 4.5 | 9.0 | 1.7 |
| 1 1 −2 | 2.5007 | 35.88 | 2 | 277.0 | 31.3 | 37.9 | 29.5 |
| 1 −2 1 | 2.4918 | 36.01 | 2 | 108.7 | 4.8 | 14.9 | 4.5 |
| −1 2 1 | 2.4288 | 36.98 | 2 | 143.8 | 7.9 | 45.4 | 40.2 |
| 1 −2 2 | 2.3904 | 37.60 | 2 | 228.6 | 19.2 | 49.0 | 45.3 |
| 1 1 1 | 2.3849 | 37.69 | 2 | 194.4 | 13.8 | 45.3 | 38.5 |
| 1 0 −4 | 2.3689 | 37.95 | 2 | 55.4 | 1.1 | 29.8 | 16.5 |
| 1 1 −3 | 2.3645 | 38.03 | 2 | 146.3 | 7.7 | 30.8 | 17.6 |
| 1 0 3 | 2.3642 | 38.03 | 2 | 96.4 | 3.3 | 35.3 | 23.1 |
| 0 2 3 | 2.2856 | 39.39 | 2 | 59.9 | 1.2 | 16.8 | 4.9 |
| −1 2 2 | 2.2825 | 39.45 | 2 | 119.9 | 4.8 | 23.9 | 9.9 |
| −1 1 4 | 2.2401 | 40.22 | 2 | 102.8 | 3.3 | 36.8 | 22.6 |
| 1 −2 3 | 2.2300 | 40.42 | 2 | 153.2 | 7.4 | 16.9 | 4.7 |
| 0 1 5 | 2.2140 | 40.72 | 2 | 88.7 | 2.4 | 41.7 | 28.5 |
| 0 2 −5 | 2.2072 | 40.85 | 2 | 65.4 | 1.3 | 53.5 | 46.6 |
| 1 1 2 | 2.2067 | 40.86 | 2 | 202.8 | 12.6 | 32.5 | 17.2 |
| 1 −1 4 | 2.1980 | 41.03 | 2 | 52.2 | 0.8 | 49.2 | 39.1 |
| 1 1 −4 | 2.1824 | 41.34 | 2 | 49.9 | 0.7 | 26.3 | 11.0 |
| 0 1 −6 | 2.1641 | 41.70 | 2 | 47.1 | 0.6 | 23.3 | 8.5 |
| −1 2 3 | 2.1012 | 43.01 | 2 | 195.7 | 10.4 | 32.3 | 15.4 |
| 1 0 −5 | 2.1007 | 43.02 | 2 | 97.8 | 2.6 | 30.7 | 14.0 |
| 0 3 −1 | 2.0934 | 43.18 | 2 | 57.2 | 0.9 | 26.9 | 10.7 |
| 0 3 0 | 2.0509 | 44.12 | 2 | 21.8 | 0.1 | 48.8 | 33.8 |
| 1 −2 4 | 2.0442 | 44.27 | 2 | 114.9 | 3.4 | 30.1 | 12.8 |
| 0 2 4 | 2.0233 | 44.76 | 2 | 62.3 | 1.0 | 22.0 | 6.7 |
| 1 1 3 | 2.0119 | 45.02 | 2 | 88.3 | 1.9 | 21.6 | 6.4 |
| −1 1 5 | 1.9886 | 45.58 | 2 | 101.9 | 2.5 | 18.6 | 4.7 |
| 1 1 −5 | 1.9875 | 45.61 | 2 | 192.5 | 8.8 | 35.6 | 17.0 |
| 1 2 −1 | 1.9871 | 45.62 | 2 | 126.5 | 3.8 | 31.9 | 13.6 |
| 0 3 1 | 1.9634 | 46.20 | 2 | 26.1 | 0.2 | 26.9 | 9.5 |
| 1 −1 5 | 1.9517 | 46.49 | 2 | 126.4 | 3.7 | 30.8 | 12.3 |
| 1 2 0 | 1.9471 | 46.61 | 2 | 163.3 | 6.1 | 24.0 | 7.4 |
| 1 −3 0 | 1.9420 | 46.74 | 2 | 236.6 | 12.6 | 49.1 | 31.0 |
| 1 2 −3 | 1.9293 | 47.06 | 2 | 190.7 | 8.1 | 41.1 | 21.5 |
| 1 −3 2 | 1.9226 | 47.24 | 2 | 181.5 | 7.3 | 47.9 | 28.9 |
| −1 2 4 | 1.9133 | 47.48 | 2 | 131.8 | 3.8 | 23.4 | 6.9 |
| −1 3 1 | 1.8876 | 48.17 | 2 | 175.9 | 6.5 | 35.4 | 15.3 |
| 1 2 1 | 1.8686 | 48.69 | 2 | 153.1 | 4.8 | 40.0 | 19.2 |
| 0 1 −7 | 1.8662 | 48.76 | 2 | 93.0 | 1.8 | 24.7 | 7.3 |
| 1 0 −6 | 1.8662 | 48.76 | 2 | 288.2 | 17.0 | 62.6 | 46.8 |
| 1 0 5 | 1.8626 | 48.86 | 2 | 144.6 | 4.3 | 26.4 | 8.3 |
| 1 −2 5 | 1.8581 | 48.98 | 2 | 130.7 | 3.5 | 23.4 | 6.5 |
| 1 −3 3 | 1.8524 | 49.14 | 2 | 140.3 | 4.0 | 34.2 | 13.8 |
| 0 3 2 | 1.8468 | 49.30 | 2 | 290.9 | 16.9 | 47.3 | 26.3 |
| 1 2 −4 | 1.8426 | 49.42 | 2 | 121.0 | 2.9 | 42.6 | 21.2 |
| 0 0 7 | 1.8346 | 49.65 | 2 | 228.0 | 10.2 | 47.0 | 25.6 |
| 1 1 −6 | 1.8004 | 50.66 | 2 | 88.6 | 1.5 | 21.5 | 5.2 |
| 0 2 5 | 1.7982 | 50.73 | 2 | 144.2 | 3.9 | 37.5 | 15.8 |
| 0 3 −5 | 1.7922 | 50.91 | 2 | 244.6 | 11.1 | 36.8 | 15.0 |
| 1 2 2 | 1.7646 | 51.77 | 2 | 86.5 | 1.3 | 30.9 | 10.3 |
| 1 −1 6 | 1.7403 | 52.54 | 2 | 199.1 | 6.9 | 53.8 | 30.5 |
| −1 2 5 | 1.7356 | 52.70 | 2 | 220.7 | 8.4 | 38.4 | 15.5 |
| 0 3 3 | 1.7172 | 53.30 | 2 | 178.9 | 5.4 | 37.6 | 14.6 |
| −1 3 3 | 1.6951 | 54.06 | 2 | 144.0 | 3.4 | 41.4 | 17.3 |
| 1 −2 6 | 1.6852 | 54.40 | 2 | 289.0 | 13.4 | 66.5 | 44.2 |
| 0 1 7 | 1.6668 | 55.05 | 2 | 103.0 | 1.7 | 24.1 | 5.7 |
| 1 0 6 | 1.6641 | 55.15 | 2 | 284.4 | 12.5 | 51.6 | 26.0 |
| 0 3 −6 | 1.6611 | 55.26 | 2 | 216.0 | 7.2 | 37.5 | 13.7 |
| 1 1 5 | 1.6511 | 55.62 | 2 | 138.1 | 2.9 | 24.1 | 5.6 |
| 1 2 3 | 1.6484 | 55.72 | 2 | 140.3 | 3.0 | 34.8 | 11.6 |
| 0 1 −8 | 1.6376 | 56.12 | 2 | 218.1 | 7.1 | 52.7 | 26.4 |
| 1 1 −7 | 1.6309 | 56.37 | 2 | 198.4 | 5.8 | 59.8 | 33.8 |
| 0 2 6 | 1.6088 | 57.21 | 2 | 177.8 | 4.5 | 29.7 | 8.2 |
| 0 0 8 | 1.6052 | 57.35 | 2 | 205.1 | 6.0 | 39.5 | 14.3 |
| −2 1 1 | 1.5883 | 58.02 | 2 | 250.6 | 8.7 | 94.0 | 79.7 |
| −1 1 7 | 1.5881 | 58.03 | 2 | 250.0 | 8.6 | 59.4 | 31.9 |
| 2 −1 0 | 1.5861 | 58.11 | 2 | 165.0 | 3.8 | 71.7 | 46.2 |
| −1 3 4 | 1.5813 | 58.30 | 2 | 124.7 | 2.1 | 41.2 | 15.2 |
| 0 4 −2 | 1.5708 | 58.73 | 2 | 344.0 | 15.9 | 57.2 | 29.0 |
| 0 4 −1 | 1.5657 | 58.94 | 2 | 66.1 | 0.6 | 24.6 | 5.3 |
| 1 −1 7 | 1.5618 | 59.11 | 2 | 68.7 | 0.6 | 29.1 | 7.4 |
| 0 2 −8 | 1.5607 | 59.15 | 2 | 170.4 | 3.8 | 23.9 | 5.0 |
| 1 3 −3 | 1.5593 | 59.21 | 2 | 118.0 | 1.8 | 29.3 | 7.5 |
| 2 0 −1 | 1.5484 | 59.67 | 2 | 195.2 | 4.9 | 59.3 | 30.4 |
| 1 3 0 | 1.5394 | 60.05 | 2 | 266.1 | 9.1 | 60.5 | 31.4 |
| 2 0 −2 | 1.5377 | 60.13 | 2 | 121.3 | 1.9 | 22.5 | 4.3 |
| 2 0 0 | 1.5369 | 60.16 | 2 | 206.0 | 5.4 | 40.2 | 13.8 |
| 1 −4 0 | 1.5359 | 60.20 | 2 | 130.5 | 2.2 | 23.0 | 4.5 |
| 2 −2 0 | 1.5349 | 60.24 | 2 | 195.9 | 4.9 | 52.7 | 23.6 |
| 0 3 −7 | 1.5327 | 60.34 | 2 | 159.2 | 3.2 | 36.5 | 11.3 |
| 1 2 4 | 1.5303 | 60.45 | 2 | 287.0 | 10.4 | 85.1 | 61.4 |
| −2 2 1 | 1.5275 | 60.57 | 2 | 193.3 | 4.7 | 34.5 | 10.0 |
| 1 3 −4 | 1.5216 | 60.83 | 2 | 261.0 | 8.5 | 74.7 | 46.9 |
| 2 −2 1 | 1.5207 | 60.87 | 2 | 134.1 | 2.2 | 28.3 | 6.7 |
| 1 −4 3 | 1.5169 | 61.04 | 2 | 120.8 | 1.8 | 29.5 | 7.3 |
| 1 0 −8 | 1.4997 | 61.81 | 2 | 102.2 | 1.3 | 30.9 | 7.8 |
| −1 4 1 | 1.4997 | 61.81 | 2 | 208.0 | 5.2 | 55.9 | 25.6 |
| 1 1 6 | 1.4993 | 61.83 | 2 | 102.3 | 1.3 | 24.0 | 4.7 |
| 1 2 −7 | 1.4992 | 61.84 | 2 | 209.8 | 5.3 | 38.6 | 12.2 |
| 1 0 7 | 1.4972 | 61.93 | 2 | 117.5 | 1.7 | 42.7 | 14.9 |
| 0 1 8 | 1.4807 | 62.69 | 2 | 102.8 | 1.2 | 24.8 | 4.9 |
| 1 −4 4 | 1.4706 | 63.18 | 2 | 282.1 | 9.1 | 96.1 | 73.4 |
| −1 3 5 | 1.4682 | 63.29 | 2 | 179.2 | 3.7 | 69.8 | 38.6 |
| 1 3 −5 | 1.4669 | 63.35 | 2 | 153.3 | 2.7 | 69.5 | 38.1 |
| 0 4 −5 | 1.4583 | 63.77 | 2 | 55.4 | 0.3 | 23.0 | 4.2 |
| 0 1 −9 | 1.4574 | 63.81 | 2 | 57.1 | 0.4 | 26.8 | 5.6 |
| 2 0 −4 | 1.4570 | 63.83 | 2 | 147.2 | 2.4 | 36.2 | 10.3 |
| 2 0 2 | 1.4552 | 63.92 | 2 | 126.8 | 1.8 | 26.1 | 5.3 |
| 0 2 7 | 1.4501 | 64.18 | 2 | 223.6 | 5.5 | 48.6 | 18.3 |
| 2 −2 3 | 1.4362 | 64.87 | 2 | 213.3 | 4.9 | 42.1 | 13.5 |
| −1 2 7 | 1.4345 | 64.96 | 2 | 160.1 | 2.8 | 38.2 | 11.1 |
| −1 1 8 | 1.4337 | 65.00 | 2 | 63.5 | 0.4 | 27.6 | 5.8 |
| 0 4 2 | 1.4308 | 65.15 | 2 | 179.3 | 3.4 | 39.9 | 12.1 |
| 2 1 −2 | 1.4268 | 65.35 | 2 | 112.4 | 1.3 | 24.0 | 4.4 |
| 1 −3 7 | 1.4196 | 65.73 | 2 | 156.2 | 2.6 | 26.9 | 5.4 |
| 1 2 5 | 1.4168 | 65.87 | 2 | 132.9 | 1.8 | 27.6 | 5.7 |
| 2 1 0 | 1.4114 | 66.16 | 2 | 123.7 | 1.6 | 23.5 | 4.1 |
| 1 −4 5 | 1.4109 | 66.18 | 2 | 79.9 | 0.7 | 48.1 | 17.2 |
| 0 2 −9 | 1.4097 | 66.25 | 2 | 229.5 | 5.4 | 46.1 | 15.8 |
| 2 1 −3 | 1.4086 | 66.30 | 2 | 147.0 | 2.2 | 27.3 | 5.5 |
| −2 1 5 | 1.3956 | 67.00 | 2 | 265.2 | 7.1 | 46.3 | 15.7 |
| 2 −3 2 | 1.3841 | 67.63 | 2 | 147.5 | 2.1 | 26.7 | 5.2 |
| 2 −1 4 | 1.3827 | 67.71 | 2 | 264.8 | 6.9 | 45.6 | 15.0 |
| 2 1 1 | 1.3793 | 67.90 | 2 | 153.9 | 2.3 | 40.4 | 11.7 |
| −2 3 2 | 1.3671 | 68.59 | 2 | 161.2 | 2.5 | 44.6 | 14.1 |
| 1 1 7 | 1.3671 | 68.59 | 2 | 76.6 | 0.6 | 38.0 | 10.2 |
| 0 4 3 | 1.3613 | 68.92 | 2 | 108.3 | 1.1 | 29.0 | 5.9 |
| 1 3 3 | 1.3585 | 69.08 | 2 | 100.9 | 1.0 | 36.1 | 9.1 |
| 1 1 −9 | 1.3518 | 69.48 | 2 | 128.3 | 1.5 | 52.1 | 18.9 |
| 0 3 6 | 1.3489 | 69.65 | 2 | 198.0 | 3.6 | 33.5 | 7.8 |

### Limits

Texture, absorption, anomalous scattering and diffuse scattering are left out. The neutron pattern is the nuclei's alone, with no magnetic lines. Neutrons are strongly absorbed by natural Ir, and that absorption is left out. No separate long-range electric term is added to the phonons, so the splitting of longitudinal from transverse optical modes is missing at Γ and rough near it.

## Local structure and the atoms' vibrations of polymorph S10

The phonons here are calculated in the learned interatomic potential that was used for the structure search.

Total scattering and X-ray absorption fine structure see distances between atoms, blurred by vibration. Neighbours tend to move together, so the blur is less than their separate motions would give. For two atoms joined by the unit vector d, the mean square relative displacement is σ² = d·U₁·d + d·U₂·d − 2⟨(d·u₁)(d·u₂)⟩, where U is an atom's own mean square displacement and the last term is summed over all the phonons with their phases.

### Polymorph S10

The phonons are the learned potential's, from a supercell of 3260 atoms and a mesh of 20×10×4 wave vectors. Distances are those of its static structure, with no thermal expansion.

#### Near contacts

Each row is a set of contacts that symmetry makes equal, in the first shell of its two elements. Two elements are listed if their shortest distance is within 1.25 times the larger of their nearest-neighbour distances. A shell ends at the widest gap in their distances that begins within 1.35 times the shortest. σ² is in Å². The last column is the share of the two atoms' separate motion at 300 K that their moving together removes.

| Pair | Length (Å) | In the primitive cell | σ² at 20 K | σ² at 100 K | σ² at 200 K | σ² at 300 K | σ² at 450 K | σ² at 600 K | Correlation |
| --- | --- | --- | --- | --- | --- | --- | --- | --- | --- |
| Ga–O | 1.852 | 1 | 0.0021 | 0.0022 | 0.0023 | 0.0025 | 0.0031 | 0.0038 | 70% |
| Ga–O | 1.855 | 1 | 0.0022 | 0.0022 | 0.0023 | 0.0026 | 0.0032 | 0.0038 | 70% |
| Ga–O | 1.858 | 1 | 0.0022 | 0.0022 | 0.0024 | 0.0027 | 0.0033 | 0.0040 | 70% |
| Ga–O | 1.873 | 1 | 0.0023 | 0.0023 | 0.0025 | 0.0029 | 0.0037 | 0.0045 | 70% |
| Ga–O | 1.875 | 1 | 0.0024 | 0.0024 | 0.0026 | 0.0029 | 0.0036 | 0.0045 | 73% |
| Ga–O | 1.956 | 1 | 0.0028 | 0.0029 | 0.0034 | 0.0041 | 0.0054 | 0.0068 | 62% |
| Ga–O | 1.957 | 1 | 0.0028 | 0.0029 | 0.0034 | 0.0041 | 0.0053 | 0.0067 | 61% |
| Ga–O | 2.039 | 1 | 0.0036 | 0.0038 | 0.0046 | 0.0059 | 0.0080 | 0.0103 | 44% |
| Ga–O | 2.155 | 1 | 0.0045 | 0.0052 | 0.0072 | 0.0098 | 0.0138 | 0.0181 | 17% |
| Ga–O | 2.175 | 1 | 0.0046 | 0.0054 | 0.0077 | 0.0105 | 0.0149 | 0.0195 | 16% |
| Ir–O | 1.950 | 1 | 0.0018 | 0.0018 | 0.0019 | 0.0022 | 0.0027 | 0.0032 | 71% |
| Ir–O | 1.965 | 1 | 0.0021 | 0.0021 | 0.0023 | 0.0026 | 0.0033 | 0.0040 | 70% |
| Ir–O | 1.983 | 1 | 0.0022 | 0.0023 | 0.0024 | 0.0028 | 0.0035 | 0.0043 | 68% |
| Ir–O | 1.984 | 1 | 0.0023 | 0.0023 | 0.0025 | 0.0028 | 0.0036 | 0.0044 | 72% |
| Ir–O | 1.990 | 1 | 0.0020 | 0.0020 | 0.0022 | 0.0025 | 0.0031 | 0.0038 | 61% |
| Ir–O | 1.995 | 1 | 0.0020 | 0.0020 | 0.0022 | 0.0025 | 0.0031 | 0.0038 | 62% |
| Ir–O | 1.996 | 1 | 0.0024 | 0.0024 | 0.0026 | 0.0030 | 0.0038 | 0.0048 | 72% |
| Ir–O | 1.997 | 1 | 0.0024 | 0.0024 | 0.0026 | 0.0030 | 0.0039 | 0.0048 | 70% |
| Ir–O | 1.998 | 1 | 0.0024 | 0.0024 | 0.0026 | 0.0030 | 0.0038 | 0.0048 | 71% |
| Ir–O | 2.002 | 1 | 0.0021 | 0.0022 | 0.0023 | 0.0026 | 0.0033 | 0.0040 | 68% |
| Ir–O | 2.004 | 1 | 0.0019 | 0.0020 | 0.0021 | 0.0023 | 0.0029 | 0.0035 | 67% |
| Ir–O | 2.007 | 1 | 0.0022 | 0.0022 | 0.0024 | 0.0027 | 0.0034 | 0.0042 | 67% |
| Ir–O | 2.023 | 1 | 0.0021 | 0.0021 | 0.0022 | 0.0025 | 0.0032 | 0.0039 | 68% |
| Ir–O | 2.030 | 1 | 0.0021 | 0.0022 | 0.0024 | 0.0028 | 0.0035 | 0.0043 | 66% |
| Ir–O | 2.040 | 1 | 0.0021 | 0.0022 | 0.0023 | 0.0027 | 0.0034 | 0.0042 | 66% |
| Ir–O | 2.045 | 1 | 0.0022 | 0.0022 | 0.0024 | 0.0027 | 0.0034 | 0.0042 | 62% |
| Ir–O | 2.048 | 1 | 0.0022 | 0.0022 | 0.0024 | 0.0027 | 0.0034 | 0.0042 | 61% |
| Ir–O | 2.081 | 1 | 0.0021 | 0.0022 | 0.0024 | 0.0028 | 0.0036 | 0.0044 | 61% |
| Pb–O | 2.196 | 1 | 0.0026 | 0.0028 | 0.0032 | 0.0039 | 0.0052 | 0.0066 | 71% |
| Pb–O | 2.197 | 1 | 0.0026 | 0.0028 | 0.0032 | 0.0039 | 0.0052 | 0.0066 | 71% |
| Pb–O | 2.295 | 1 | 0.0031 | 0.0034 | 0.0043 | 0.0055 | 0.0076 | 0.0098 | 64% |
| Pb–O | 2.305 | 1 | 0.0033 | 0.0038 | 0.0051 | 0.0067 | 0.0094 | 0.0122 | 57% |
| Pb–O | 2.336 | 1 | 0.0038 | 0.0044 | 0.0059 | 0.0078 | 0.0110 | 0.0144 | 52% |
| Pb–O | 2.355 | 1 | 0.0035 | 0.0041 | 0.0055 | 0.0072 | 0.0102 | 0.0132 | 53% |
| Pb–O | 2.385 | 1 | 0.0036 | 0.0042 | 0.0057 | 0.0076 | 0.0107 | 0.0139 | 50% |
| Pb–O | 2.397 | 1 | 0.0031 | 0.0042 | 0.0062 | 0.0084 | 0.0119 | 0.0155 | 36% |
| Pb–O | 2.404 | 1 | 0.0030 | 0.0039 | 0.0056 | 0.0076 | 0.0107 | 0.0140 | 41% |
| Pb–O | 2.482 | 1 | 0.0040 | 0.0064 | 0.0103 | 0.0145 | 0.0211 | 0.0278 | 19% |
| Pb–O | 2.525 | 1 | 0.0047 | 0.0065 | 0.0101 | 0.0141 | 0.0204 | 0.0269 | 17% |
| Pb–O | 2.555 | 1 | 0.0049 | 0.0071 | 0.0112 | 0.0158 | 0.0230 | 0.0304 | 31% |

Where a shell is narrow, a measurement sees its thermal σ² and the static variance of its lengths added together. By kind, and split at any gap of over 0.2 Å, these are:

| Pair | Contacts in the primitive cell | Mean length (Å) | Static variance (Å²) | Thermal σ² at 20 K (Å²) | At 300 K | Range of lengths (Å) | Range of σ² at 300 K |
| --- | --- | --- | --- | --- | --- | --- | --- |
| Ga–O | 10 | 1.959 | 0.0138 | 0.0029 | 0.0048 | 1.852 to 2.175 | 0.0025 to 0.0105 |
| Ir–O | 18 | 2.008 | 0.0010 | 0.0021 | 0.0027 | 1.950 to 2.081 | 0.0022 to 0.0030 |
| Pb–O | 12 | 2.369 | 0.0120 | 0.0035 | 0.0086 | 2.196 to 2.555 | 0.0039 to 0.0158 |

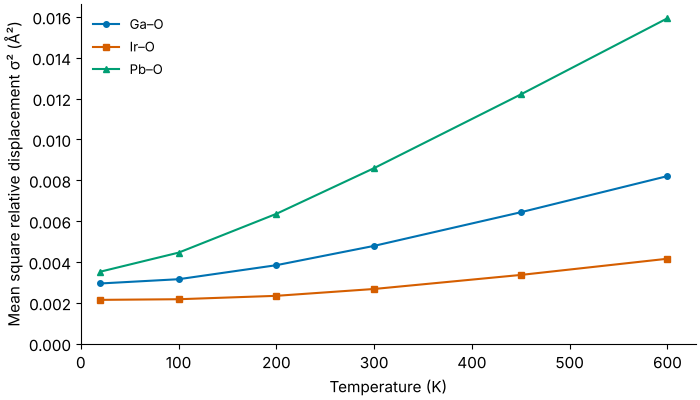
The mean σ² of each kind of near contact in S10. A stiff bond has a small value that rises slowly.

#### Pair distribution

Every pair within 13.5 Å adds a Gaussian of variance σ² at its distance. With ρᵢⱼ(r) the pairs of two elements per Å and per atom, each counted from both of its atoms, ρ the atoms per Å³ and w an element's weight, G(r) = Σ wᵢ·wⱼ·ρᵢⱼ(r)/(⟨w⟩²·r) − 4πr·ρ. Here ρ = 1/12.614. For X-rays w is taken as the atomic number, and for neutrons it is the natural element's scattering length in pymatgen's table. At 300 K, in 1/Å²:

| r (Å) | X-rays | neutrons |
| --- | --- | --- |
| 1.20 | −1.20 | −1.20 |
| 1.30 | −1.30 | −1.30 |
| 1.40 | −1.39 | −1.39 |
| 1.50 | −1.49 | −1.49 |
| 1.60 | −1.59 | −1.59 |
| 1.70 | −1.69 | −1.68 |
| 1.80 | −1.52 | −0.90 |
| 1.90 | −0.62 | 1.26 |
| 2.00 | 1.85 | 5.76 |
| 2.10 | −0.76 | 0.63 |
| 2.20 | −1.45 | −0.84 |
| 2.30 | −1.38 | −0.74 |
| 2.40 | −1.51 | −0.79 |
| 2.50 | −1.96 | −1.18 |
| 2.60 | −2.26 | −1.35 |
| 2.70 | −2.34 | −0.88 |
| 2.80 | −2.25 | 0.12 |
| 2.90 | −2.26 | 0.22 |
| 3.00 | −1.93 | −0.56 |
| 3.10 | 3.63 | 1.66 |
| 3.20 | 3.86 | 1.54 |
| 3.30 | −0.66 | −0.85 |
| 3.40 | 3.46 | 0.94 |
| 3.50 | 7.47 | 2.12 |
| 3.60 | 3.18 | 0.64 |
| 3.70 | 2.64 | 1.43 |
| 3.80 | 1.83 | 0.61 |
| 3.90 | 0.16 | −0.66 |
| 4.00 | −0.87 | −1.06 |
| 4.10 | −0.85 | −1.46 |
| 4.20 | 0.09 | −1.27 |
| 4.30 | −0.52 | −1.32 |
| 4.40 | −1.41 | −1.31 |
| 4.50 | −1.08 | −0.37 |
| 4.60 | −0.47 | 0.73 |
| 4.70 | −0.72 | 0.84 |
| 4.80 | −1.32 | 0.90 |
| 4.90 | −1.49 | 1.06 |
| 5.00 | −1.76 | −0.23 |
| 5.10 | −1.53 | −0.38 |
| 5.20 | −1.40 | 0.08 |
| 5.30 | −1.37 | 0.47 |
| 5.40 | −1.63 | −0.26 |
| 5.50 | −1.30 | −0.89 |
| 5.60 | 0.72 | −0.31 |
| 5.70 | 2.07 | −0.02 |
| 5.80 | −0.41 | −0.99 |
| 5.90 | −1.16 | −1.02 |
| 6.00 | −1.30 | −1.15 |
| 6.10 | −0.74 | −0.97 |
| 6.20 | 0.37 | −0.32 |
| 6.30 | 4.05 | 1.55 |
| 6.40 | 4.99 | 2.42 |
| 6.50 | 5.18 | 3.02 |
| 6.60 | 1.52 | 1.65 |
| 6.70 | −0.87 | −0.04 |
| 6.80 | −1.46 | −0.88 |
| 6.90 | −1.89 | −1.43 |
| 7.00 | −0.39 | −0.98 |
| 7.10 | 1.29 | −0.08 |
| 7.20 | 0.20 | −0.01 |
| 7.30 | −1.40 | −0.23 |
| 7.40 | −2.11 | −0.31 |
| 7.50 | −2.48 | −0.51 |
| 7.60 | −1.92 | −0.46 |
| 7.70 | 0.62 | 0.28 |
| 7.80 | 3.78 | 1.41 |
| 7.90 | 3.65 | 2.08 |
| 8.00 | 0.92 | 1.37 |

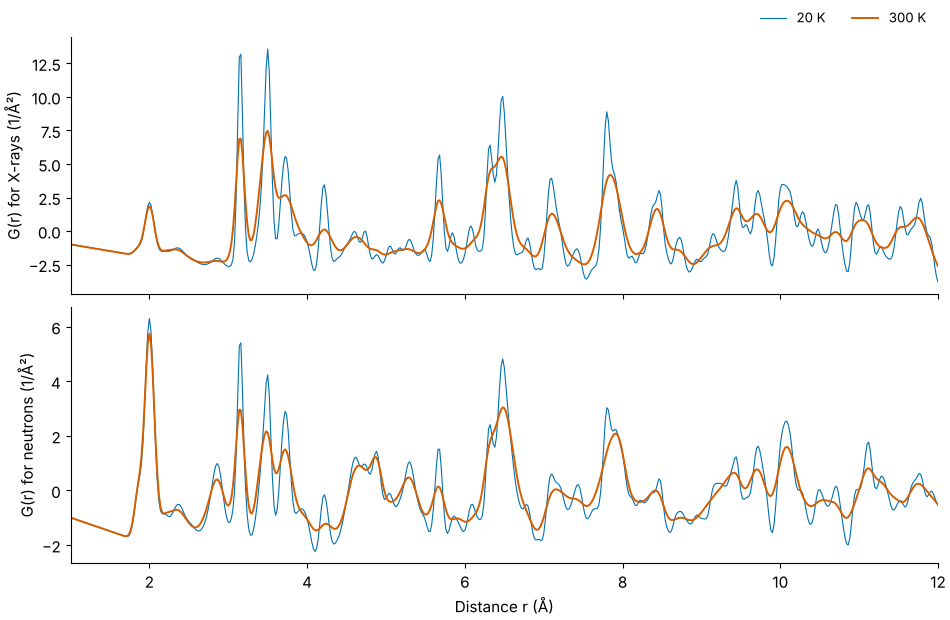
The reduced pair distribution function of S10 at 20 and 300 K, weighted for X-rays and for neutrons. The peaks' widths come from harmonic vibration alone, with no instrument's blur.

#### Kinetic energies and isotopes

An atom's kinetic energy K is half of its share of every mode's energy, and its mean force constant is its mass times its mean square angular frequency. K exceeds the classical 3kT/2 by an amount that, when hot, goes as the force constant over the mass, so among one element's sites the stiffest draws the heavy isotopes most. Modes too soft to count elsewhere are given their classical energy here. For a nominal isotope one unit heavier than the element's mean mass m, whether or not it has one, ln β = (K/kT − 3/2)/(m + 1), to first order in the mass. For the first site below at 300 K that is (51.896/25.852 − 1.5)/(16.00 + 1) = 29.85×10⁻³. Between two phases at equilibrium the difference of their 1000 ln β is the vibrational part of the fractionation, per thousand. In the heaviest elements the nucleus's size matters more.

| Element | Atoms | Nearest neighbour (Å) | K at 20 K (meV) | K at 300 K | K at 600 K | Force constant (N/m) | 1000 ln β at 300 K | At 600 K |
| --- | --- | --- | --- | --- | --- | --- | --- | --- |
| O | 1 | 1.984 | 38.723 | 51.896 | 84.542 | 181 | 29.85 | 7.95 |
| O | 1 | 1.875 | 40.406 | 52.949 | 85.153 | 198 | 32.25 | 8.64 |
| O | 1 | 2.039 | 45.111 | 55.470 | 86.516 | 233 | 37.98 | 10.19 |
| O | 1 | 1.852 | 46.161 | 57.283 | 87.716 | 267 | 42.11 | 11.56 |
| O | 1 | 1.873 | 46.533 | 57.101 | 87.562 | 263 | 41.69 | 11.39 |
| O | 1 | 1.965 | 37.945 | 51.363 | 84.256 | 174 | 28.64 | 7.62 |
| O | 1 | 1.996 | 39.634 | 52.187 | 84.680 | 185 | 30.51 | 8.11 |
| O | 1 | 1.956 | 42.782 | 54.508 | 86.039 | 221 | 35.79 | 9.65 |
| O | 1 | 1.858 | 45.744 | 56.778 | 87.411 | 259 | 40.96 | 11.21 |
| O | 1 | 1.950 | 50.049 | 59.616 | 89.050 | 303 | 47.42 | 13.08 |
| O | 1 | 2.002 | 42.809 | 54.291 | 85.883 | 217 | 35.30 | 9.47 |
| O | 1 | 1.983 | 37.455 | 50.819 | 83.923 | 165 | 27.40 | 7.24 |
| Ga | 1 | 1.852 | 22.973 | 44.314 | 80.474 | 329 | 3.03 | 0.80 |
| Ga | 1 | 1.875 | 20.071 | 42.857 | 79.665 | 236 | 2.23 | 0.58 |
| Ir | 1 | 1.965 | 17.794 | 42.542 | 79.519 | 607 | 0.75 | 0.20 |
| Ir | 1 | 1.950 | 18.849 | 42.867 | 79.698 | 664 | 0.82 | 0.21 |
| Ir | 1 | 1.990 | 18.827 | 42.703 | 79.606 | 635 | 0.79 | 0.21 |
| Pb | 1 | 2.196 | 8.893 | 39.738 | 78.048 | 163 | 0.18 | 0.05 |
| Pb | 1 | 2.336 | 7.921 | 39.435 | 77.887 | 109 | 0.12 | 0.03 |
| Pb | 1 | 2.295 | 8.626 | 39.574 | 77.958 | 133 | 0.15 | 0.04 |

### Limits

The motion is harmonic, so the peaks are symmetric. These values have no error bar of their own. The potential has no spins, so magnetic order, its heat capacity and its coupling to the lattice are left out. No separate long-range electric term is added to the phonons, so the splitting of longitudinal from transverse optical modes is missing at Γ and rough near it. Neutrons are strongly absorbed by natural Ir, and that absorption is left out.
